# Simulated properties of K6CaPbSe4O12F2, polymorph F2

The nominal charges in K6CaPbSe4O12F2 are K +1, Ca +2, Pb +2, Se +4, O -2 and F -1. A structure search gave the polymorphs and their orderings their names. “The learned potential” is the interatomic potential of that search. Our DFT code, like VASP, is a plane-wave DFT code. These logs supplement a report on the compound, whose other calculations supply the inputs that aren't derived here.

F2-1, one ordering of polymorph F2, as relaxed in r²SCAN+rVV10 with no U, in fractional coordinates:
P1; a 5.524, b 9.608, c 9.924, α 118.1, β 104.7, γ 92.5
K 0.517 0.551 0.979
K 0.013 0.287 0.987
K 0.009 0.828 0.992
K 0.675 0.971 0.329
K 0.693 0.471 0.330
K 0.331 0.109 0.647
Ca 0.514 0.066 0.009
Pb 0.346 0.646 0.647
Se 0.165 0.708 0.293
Se 0.835 0.889 0.674
Se 0.841 0.390 0.683
Se 0.184 0.232 0.333
O 0.991 0.509 0.884
O 0.846 0.201 0.654
O 0.140 0.886 0.298
O 0.423 0.175 0.251
O 0.209 0.428 0.375
O 0.455 0.680 0.271
O 0.653 0.978 0.792
O 0.771 0.697 0.644
O 0.207 0.768 0.491
O 0.127 0.963 0.814
O 0.925 0.145 0.167
O 0.529 0.406 0.670
F 0.517 0.297 0.006
F 0.518 0.831 0.004
K has 6 to 8 O/F at 2.58–3.27 Å (uncounted ones from 3.26); Ca has 6 O/F at 2.23–2.33 Å; Pb has 4 O at 2.36–2.64 Å; Se has 3 O at 1.69–1.74 Å.
By those neighbours, the K polyhedra share corners, edges and faces with one another and form a three-dimensional network; no two Ca share an anion; no two Pb share an anion; no two Se share an anion. All the bonds between cations and anions together form a three-dimensional network.

A calculation below may use another cell or other axes, or relax the structure again.

## Thermal expansion and heat capacity of polymorph F2

The phonons here are calculated in the learned interatomic potential that was used for the structure search.

A harmonic crystal doesn't expand. A real one does because its frequencies change with strain, so that straining it can lower the phonons' free energy at the cost of some elastic energy. Two routes are taken. The first expands to first order about the static structure, which gives every direction. The second finds the least of the free energy over several volumes, which also gives the bulk modulus against temperature, but it keeps the static shape of the cell at each volume. Neither includes the change of frequency that the phonons' own amplitudes bring.

Polymorph F2's values are those of ordering F2-1 (P1, 26 atoms) alone. It stands for 100% of the weight at 300 K, which is its own and that of any other orderings that weren't calculated and are assigned to it. It is periodic, so disorder among the sites isn't included.

### Polymorph F2

The ordering (P1, 26 atoms) was taken from DFT and relaxed again in the learned potential, since phonons need a structure at rest in the forces that are used. Its volume went from 16.958 to 17.056 Å³ per atom, a change of 0.6%, and the furthest that an atom moved within the cell was 0.059 Å. The conventional cell is then a = 5.522, b = 9.619 and c = 9.987 Å, with α = 118.3°, β = 104.8° and γ = 92.4°.

The force constants come from moving each of the 26 atoms of the primitive cell by ±0.02 Å along three axes, in a supercell of 364 atoms whose shortest repeat is 19.5 Å. On a mesh of 12×8×8 wave vectors, which avoids Γ, the frequencies reach 26.68 THz and average 8.51 THz. As interpolated, the lowest is imaginary, at 0.05i THz, and the 0.01% of the modes that are imaginary or under 0.1 THz are left out of every sum.

The softest interpolated modes were calculated again in supercells that hold their wave vectors, which are given in the conventional cell's reciprocal axes.

| q | Atoms in the supercell | Lowest mode as interpolated (THz) | Calculated directly (THz) |
| --- | --- | --- | --- |
| (0, 1/9, 0) | 234 | 0.18i | 0.29 |
| (0, −1/6, 0) | 156 | 0.21i | 0.43 |

The mesh's modes are spread as follows, per atom of the crystal. Each mode is divided among the elements by their shares of its kinetic energy.

| Frequency (THz) | All | O | F | K | Ca | Se | Pb |
| --- | --- | --- | --- | --- | --- | --- | --- |
| 0.00 to 0.89 | 0.0195 | 0.0039 | 0.0006 | 0.0040 | 0.0007 | 0.0058 | 0.0046 |
| 0.89 to 1.78 | 0.1637 | 0.0333 | 0.0029 | 0.0261 | 0.0028 | 0.0406 | 0.0580 |
| 1.78 to 2.67 | 0.2712 | 0.0746 | 0.0087 | 0.0752 | 0.0049 | 0.0834 | 0.0244 |
| 2.67 to 3.56 | 0.3544 | 0.0846 | 0.0135 | 0.1716 | 0.0074 | 0.0674 | 0.0098 |
| 3.56 to 4.45 | 0.3830 | 0.1058 | 0.0202 | 0.1895 | 0.0061 | 0.0556 | 0.0057 |
| 4.45 to 5.34 | 0.3448 | 0.0918 | 0.0665 | 0.1422 | 0.0038 | 0.0366 | 0.0039 |
| 5.34 to 6.23 | 0.2626 | 0.1251 | 0.0410 | 0.0621 | 0.0070 | 0.0235 | 0.0040 |
| 6.23 to 7.12 | 0.1192 | 0.0696 | 0.0151 | 0.0158 | 0.0087 | 0.0065 | 0.0035 |
| 7.12 to 8.01 | 0.0144 | 0.0041 | 0.0008 | 0.0008 | 0.0077 | 0.0008 | 0.0002 |
| 8.01 to 8.89 | 0.0551 | 0.0090 | 0.0019 | 0.0015 | 0.0383 | 0.0043 | 0.0002 |
| 8.89 to 9.78 | 0.0120 | 0.0018 | 0.0006 | 0.0003 | 0.0082 | 0.0011 | 0.0000 |
| 9.78 to 10.67 | 0.0385 | 0.0012 | 0.0354 | 0.0008 | 0.0003 | 0.0007 | 0.0000 |
| 10.67 to 11.56 | 0.1931 | 0.1413 | 0.0194 | 0.0010 | 0.0149 | 0.0164 | 0.0002 |
| 11.56 to 12.45 | 0.1336 | 0.1143 | 0.0032 | 0.0006 | 0.0031 | 0.0122 | 0.0003 |
| 12.45 to 13.34 | 0.0814 | 0.0643 | 0.0003 | 0.0002 | 0.0006 | 0.0158 | 0.0002 |
| 13.34 to 14.23 | 0.0765 | 0.0595 | 0.0003 | 0.0003 | 0.0005 | 0.0157 | 0.0002 |
| 14.23 to 15.12 | 0.0153 | 0.0120 | 0.0001 | 0.0001 | 0.0001 | 0.0030 | 0.0001 |
| 20.46 to 21.35 | 0.0413 | 0.0339 | 0.0000 | 0.0000 | 0.0000 | 0.0073 | 0.0000 |
| 21.35 to 22.24 | 0.0741 | 0.0604 | 0.0000 | 0.0000 | 0.0000 | 0.0136 | 0.0000 |
| 22.24 to 23.13 | 0.0593 | 0.0483 | 0.0000 | 0.0000 | 0.0000 | 0.0109 | 0.0000 |
| 23.13 to 24.02 | 0.0794 | 0.0649 | 0.0000 | 0.0000 | 0.0000 | 0.0144 | 0.0000 |
| 24.02 to 24.90 | 0.0867 | 0.0747 | 0.0000 | 0.0000 | 0.0000 | 0.0119 | 0.0000 |
| 24.90 to 25.79 | 0.0438 | 0.0379 | 0.0000 | 0.0000 | 0.0000 | 0.0058 | 0.0000 |
| 25.79 to 26.68 | 0.0769 | 0.0683 | 0.0001 | 0.0000 | 0.0002 | 0.0083 | 0.0000 |

#### Heat capacity and entropy

With x = hν/kT, a mode adds k·x²eˣ/(eˣ − 1)² to the heat capacity, k[x/(eˣ − 1) − ln(1 − e⁻ˣ)] to the entropy, and hν/2 + kT ln(1 − e⁻ˣ) to the free energy. These are averaged over the mesh, and given per atom. The mean square frequency is 125.95 THz², which corresponds to a Debye temperature of (h/k)·√(5⟨ν²⟩/3) = 695 K.

| T (K) | Free energy (meV) | Energy (meV) | Entropy (k) | Cv (k) | Cv (J/(g K)) |
| --- | --- | --- | --- | --- | --- |
| 0 | 52.81 | 52.81 | 0.0000 | 0.0000 | 0.0000 |
| 30 | 52.71 | 53.08 | 0.1443 | 0.3307 | 0.0696 |
| 40 | 52.53 | 53.46 | 0.2694 | 0.5510 | 0.1159 |
| 50 | 52.24 | 54.03 | 0.4157 | 0.7662 | 0.1612 |
| 75 | 50.91 | 56.18 | 0.8142 | 1.2034 | 0.2531 |
| 100 | 48.73 | 59.12 | 1.2049 | 1.5101 | 0.3176 |
| 125 | 45.74 | 62.62 | 1.5672 | 1.7348 | 0.3649 |
| 150 | 42.00 | 66.56 | 1.8995 | 1.9082 | 0.4014 |
| 200 | 32.52 | 75.36 | 2.4856 | 2.1628 | 0.4549 |
| 250 | 20.70 | 85.09 | 2.9887 | 2.3434 | 0.4929 |
| 300 | 6.86 | 95.49 | 3.4283 | 2.4768 | 0.5210 |
| 350 | −8.77 | 106.39 | 3.8180 | 2.5770 | 0.5421 |
| 400 | −25.98 | 117.66 | 4.1673 | 2.6532 | 0.5581 |
| 450 | −44.63 | 129.22 | 4.4833 | 2.7119 | 0.5704 |
| 500 | −64.58 | 141.01 | 4.7715 | 2.7576 | 0.5800 |
| 600 | −107.95 | 165.08 | 5.2805 | 2.8227 | 0.5937 |
| 700 | −155.38 | 189.60 | 5.7190 | 2.8654 | 0.6027 |
| 800 | −206.36 | 214.42 | 6.1037 | 2.8946 | 0.6089 |
| 900 | −260.46 | 239.46 | 6.4459 | 2.9154 | 0.6132 |
| 1000 | −317.35 | 264.65 | 6.7539 | 2.9307 | 0.6165 |

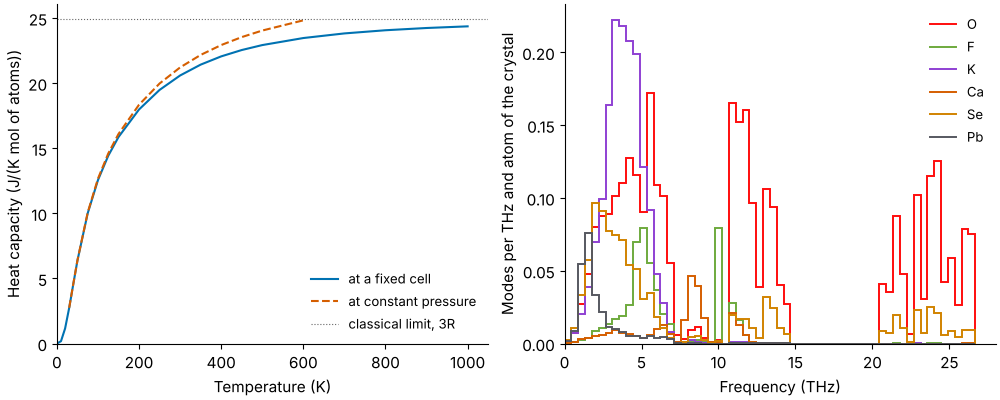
The lattice's heat capacity in F2 (left), and the density of the phonons from which it comes, divided among the elements by their shares of each mode's kinetic energy (right). The curve at constant pressure ends before the strain from warming passes 1.7% in the mean or 3% in one direction.

#### Stiffness

The cell was strained by ±0.6% in each of the six Voigt directions, with shears as engineering strains, and its atoms were relaxed each time. x, y and z are the Cartesian axes in which the conventional cell's unit vectors are a = (−1.000, 0.000, 0.000), b = (0.041, −0.999, 0.000), c = (0.255, 0.485, 0.837). Stresses are in GPa, and positive in tension.

| Strain | xx | yy | zz | yz | xz | xy | Energy (meV/atom) | Largest shift (Å) |
| --- | --- | --- | --- | --- | --- | --- | --- | --- |
| +xx | 0.308 | 0.146 | 0.109 | −0.009 | −0.008 | −0.030 | 0.100 | 0.041 |
| −xx | −0.319 | −0.153 | −0.116 | 0.010 | 0.009 | 0.030 | 0.101 | 0.040 |
| +yy | 0.147 | 0.383 | 0.120 | −0.021 | −0.006 | −0.021 | 0.124 | 0.017 |
| −yy | −0.153 | −0.406 | −0.126 | 0.020 | 0.008 | 0.020 | 0.128 | 0.018 |
| +zz | 0.110 | 0.121 | 0.293 | −0.037 | 0.002 | −0.019 | 0.093 | 0.026 |
| −zz | −0.117 | −0.125 | −0.301 | 0.037 | 0.000 | 0.020 | 0.095 | 0.025 |
| +yz | −0.009 | −0.021 | −0.039 | 0.138 | −0.007 | −0.004 | 0.044 | 0.006 |
| −yz | 0.010 | 0.020 | 0.036 | −0.137 | 0.008 | 0.003 | 0.044 | 0.006 |
| +xz | −0.008 | −0.006 | 0.000 | −0.007 | 0.109 | −0.002 | 0.035 | 0.018 |
| −xz | 0.008 | 0.006 | −0.003 | 0.007 | −0.109 | 0.001 | 0.034 | 0.018 |
| +xy | −0.030 | −0.021 | −0.020 | −0.004 | −0.001 | 0.107 | 0.034 | 0.011 |
| −xy | 0.031 | 0.020 | 0.020 | 0.003 | 0.002 | −0.110 | 0.035 | 0.010 |

Each column of the stiffness is the difference between two such stresses over 0.012. So C₁₁ = (0.308 − (−0.319))/0.012 = 52.2 GPa. Making the matrix symmetric and giving it the relaxed structure's symmetry changes no entry by more than 0.1 GPa.

| C (GPa) | xx | yy | zz | yz | xz | xy |
| --- | --- | --- | --- | --- | --- | --- |
| xx | 52.2 | 25.0 | 18.8 | −1.6 | −1.3 | −5.0 |
| yy | 25.0 | 65.7 | 20.5 | −3.4 | −1.1 | −3.4 |
| zz | 18.8 | 20.5 | 49.5 | −6.2 | 0.2 | −3.3 |
| yz | −1.6 | −3.4 | −6.2 | 23.0 | −1.2 | −0.6 |
| xz | −1.3 | −1.1 | 0.2 | −1.2 | 18.2 | −0.2 |
| xy | −5.0 | −3.4 | −3.3 | −0.6 | −0.2 | 18.0 |

Its least eigenvalue is 16.8 GPa, so it resists every strain. Its inverse is the compliance S, and one over the sum of S's upper left nine entries is the static bulk modulus under even pressure, 30.5 GPa.

#### Grüneisen parameters

The force constants were calculated again in each of the twelve strained cells. A mode with eigenvector e and angular frequency ω then has γᵢ = −⟨e|∂D/∂εᵢ|e⟩/(2ω²) = −∂ln ω/∂εᵢ, where D is the dynamical matrix, and its volume parameter is the mean of γ along x, y and z. The optical modes at Γ are these. Modes within 0.005 THz share their mean. No separate long-range electric term is added to the phonons, so the splitting of longitudinal from transverse optical modes is missing at Γ and rough near it.

| Mode | THz | Mostly | γ xx | γ yy | γ zz | γ volume |
| --- | --- | --- | --- | --- | --- | --- |
| 4 | 1.65 | Pb 27% | 1.32 | 0.81 | 0.97 | 1.03 |
| 5 | 1.76 | Se 30% | 1.45 | 0.36 | 1.24 | 1.02 |
| 6 | 1.82 | O 28% | 2.08 | −0.13 | 0.51 | 0.82 |
| 7 | 1.91 | O 28% | 2.76 | −0.44 | 2.17 | 1.50 |
| 8 | 2.01 | Se 43% | 1.78 | 0.29 | 3.79 | 1.95 |
| 9 | 2.19 | O 39% | 0.72 | −0.61 | 1.35 | 0.49 |
| 10 | 2.25 | Pb 36% | 2.30 | 1.39 | 1.82 | 1.84 |
| 11 | 2.48 | K 37% | 1.09 | 0.07 | 0.42 | 0.53 |
| 12 | 2.56 | K 29% | 1.55 | 0.39 | 0.52 | 0.82 |
| 13 | 2.74 | K 43% | 1.09 | 0.59 | 0.46 | 0.71 |
| 14 | 2.78 | K 52% | 0.58 | 0.72 | 2.18 | 1.16 |
| 15 | 2.96 | K 44% | 1.51 | 0.60 | 1.77 | 1.29 |
| 16 | 3.11 | Se 39% | 1.00 | 2.51 | 0.30 | 1.27 |
| 17 | 3.14 | K 46% | 1.93 | 0.52 | 1.16 | 1.20 |
| 18 | 3.24 | K 62% | 0.94 | 0.60 | 1.12 | 0.89 |
| 19 | 3.26 | O 34% | 1.35 | 0.84 | 1.15 | 1.12 |
| 20 | 3.37 | K 56% | 1.88 | 1.11 | 0.42 | 1.14 |
| 21 | 3.53 | K 58% | 1.83 | 2.32 | 1.11 | 1.75 |
| 22 | 3.59 | K 41% | 1.25 | 1.86 | 1.40 | 1.50 |
| 23 | 3.66 | K 64% | 3.05 | 1.76 | 1.09 | 1.97 |
| 24 | 3.83 | K 53% | 2.01 | 1.33 | 1.58 | 1.64 |
| 25 | 3.88 | K 56% | 1.08 | 1.00 | 1.06 | 1.05 |
| 26 | 3.98 | K 55% | 1.42 | 2.34 | 1.09 | 1.62 |
| 27 | 4.09 | O 44% | 3.40 | 1.48 | 0.29 | 1.72 |
| 28 | 4.18 | K 69% | 4.30 | 0.86 | 1.09 | 2.09 |
| 29 | 4.23 | K 67% | 2.22 | 1.87 | 1.48 | 1.86 |
| 30 | 4.30 | K 50% | 3.04 | 0.45 | 1.18 | 1.56 |
| 31 | 4.43 | K 48% | 3.06 | 2.28 | 1.57 | 2.30 |
| 32 | 4.46 | K 50% | 2.05 | 1.27 | 0.91 | 1.41 |
| 33 | 4.55 | K 42% | 2.79 | 1.20 | 1.80 | 1.93 |
| 34 | 4.61 | K 33% | 3.81 | 0.38 | 1.18 | 1.79 |
| 35 | 4.65 | K 60% | 2.41 | 1.32 | 1.32 | 1.68 |
| 36 | 4.81 | F 35% | 3.39 | 0.76 | 1.02 | 1.72 |
| 37 | 4.88 | K 40% | 2.96 | 0.35 | 0.94 | 1.42 |
| 38 | 4.98 | O 29% | 1.50 | 0.29 | 1.28 | 1.02 |
| 39 | 5.04 | K 51% | 2.19 | 0.97 | 1.89 | 1.68 |
| 40 | 5.20 | K 36% | 1.72 | 0.89 | 1.60 | 1.40 |
| 41 | 5.30 | O 40% | 2.36 | 0.53 | 1.08 | 1.32 |
| 42 | 5.39 | O 53% | 1.64 | 1.01 | 1.54 | 1.40 |
| 43 | 5.47 | O 51% | 1.88 | 1.30 | 1.21 | 1.46 |
| 44 | 5.65 | O 58% | 2.22 | 1.11 | 1.88 | 1.74 |
| 45 | 5.68 | O 60% | 3.06 | 1.30 | 1.35 | 1.90 |
| 46 | 5.95 | O 50% | 1.01 | 1.25 | 1.50 | 1.26 |
| 47 | 6.15 | O 65% | 1.59 | 1.49 | 1.42 | 1.50 |
| 48 | 6.31 | O 58% | 0.61 | 1.63 | 1.88 | 1.37 |
| 49 | 6.47 | O 31% | −0.08 | 3.77 | 0.87 | 1.52 |
| 50 | 7.10 | O 64% | 0.53 | 1.21 | 0.78 | 0.84 |
| 51 | 7.95 | Ca 76% | 0.30 | 0.63 | 1.36 | 0.77 |
| 52 | 8.87 | Ca 70% | 0.94 | 0.46 | 1.46 | 0.95 |
| 53 | 10.09 | F 90% | 0.03 | 3.69 | 0.14 | 1.29 |
| 54 | 10.92 | F 35% | 0.22 | 2.55 | 0.16 | 0.97 |
| 55 | 10.96 | O 85% | 0.52 | 0.49 | 0.31 | 0.44 |
| 56 | 11.03 | O 69% | 0.47 | 1.03 | 0.33 | 0.61 |
| 57 | 11.16 | O 84% | 0.54 | 0.52 | 0.43 | 0.49 |
| 58 | 11.22 | O 87% | 0.86 | 0.44 | 0.60 | 0.64 |
| 59 | 11.61 | O 86% | 0.46 | 0.43 | 0.36 | 0.42 |
| 60 | 11.74 | O 87% | 1.17 | 0.10 | 0.25 | 0.51 |
| 61 | 11.84 | O 89% | 0.01 | 0.10 | 0.39 | 0.17 |
| 62 | 12.07 | O 85% | 0.38 | 0.50 | 0.21 | 0.36 |
| 63 | 13.09 | O 76% | 0.16 | 0.39 | 0.14 | 0.23 |
| 64 | 13.28 | O 75% | 0.30 | 0.29 | 0.21 | 0.27 |
| 65 | 13.60 | O 79% | 0.15 | 0.41 | 0.28 | 0.28 |
| 66 | 14.22 | O 79% | 0.29 | 0.30 | 0.34 | 0.31 |
| 67 | 20.86 | O 82% | 0.02 | 0.45 | 0.09 | 0.19 |
| 68 | 21.50 | O 81% | 0.15 | 0.20 | 0.20 | 0.18 |
| 69 | 21.69 | O 82% | 0.09 | 0.32 | 0.22 | 0.21 |
| 70 | 22.87 | O 83% | 0.12 | 0.20 | 0.19 | 0.17 |
| 71 | 23.04 | O 80% | 0.10 | 0.35 | 0.19 | 0.22 |
| 72 | 23.67 | O 82% | −0.02 | 0.27 | 0.20 | 0.15 |
| 73 | 23.78 | O 80% | 0.19 | 0.27 | 0.11 | 0.19 |
| 74 | 23.84 | O 83% | 0.42 | −0.03 | 0.24 | 0.21 |
| 75 | 24.13 | O 88% | 0.13 | 0.29 | 0.19 | 0.20 |
| 76 | 24.76 | O 89% | 0.20 | 0.23 | 0.15 | 0.19 |
| 77 | 25.93 | O 90% | −0.02 | 0.28 | 0.25 | 0.17 |
| 78 | 26.60 | O 89% | 0.42 | 0.08 | 0.23 | 0.24 |

Over the whole mesh, with the branches numbered by frequency at each wave vector:

| Branch | Range (THz) | Mean γ | Its standard deviation | Heat capacity at 300 K (k) | Mostly |
| --- | --- | --- | --- | --- | --- |
| 1 | 0.05i to 1.32 | 0.50 | 2.03 | 0.993 | Pb 35% |
| 2 | 0.24 to 1.46 | 0.58 | 0.70 | 0.997 | Pb 40% |
| 3 | 0.34 to 1.57 | 1.12 | 0.63 | 0.996 | Pb 46% |
| 4 | 1.32 to 1.85 | 0.71 | 0.48 | 0.994 | Se 28% |
| 5 | 1.52 to 1.97 | 0.89 | 0.44 | 0.993 | Se 32% |
| 6 | 1.64 to 2.15 | 0.98 | 0.39 | 0.992 | Se 34% |
| 7 | 1.74 to 2.22 | 0.94 | 0.39 | 0.991 | Se 32% |
| 8 | 1.87 to 2.30 | 1.11 | 0.33 | 0.990 | Se 32% |
| 9 | 2.05 to 2.41 | 1.06 | 0.32 | 0.989 | Se 31% |
| 10 | 2.21 to 2.50 | 1.16 | 0.27 | 0.988 | Se 31% |
| 11 | 2.34 to 2.68 | 1.11 | 0.35 | 0.987 | K 34% |
| 12 | 2.42 to 2.77 | 1.17 | 0.25 | 0.985 | K 36% |
| 13 | 2.55 to 2.88 | 1.29 | 0.26 | 0.984 | K 38% |
| 14 | 2.70 to 2.97 | 1.28 | 0.20 | 0.983 | K 42% |
| 15 | 2.80 to 3.08 | 1.34 | 0.21 | 0.982 | K 49% |
| 16 | 2.96 to 3.17 | 1.34 | 0.19 | 0.980 | K 51% |
| 17 | 3.04 to 3.30 | 1.34 | 0.25 | 0.979 | K 50% |
| 18 | 3.15 to 3.36 | 1.37 | 0.29 | 0.978 | K 50% |
| 19 | 3.25 to 3.44 | 1.54 | 0.25 | 0.976 | K 52% |
| 20 | 3.32 to 3.53 | 1.48 | 0.28 | 0.975 | K 53% |
| 21 | 3.39 to 3.60 | 1.52 | 0.20 | 0.974 | K 51% |
| 22 | 3.48 to 3.68 | 1.48 | 0.19 | 0.973 | K 50% |
| 23 | 3.59 to 3.80 | 1.50 | 0.20 | 0.971 | K 48% |
| 24 | 3.66 to 3.87 | 1.56 | 0.17 | 0.970 | K 51% |
| 25 | 3.77 to 3.95 | 1.60 | 0.18 | 0.969 | K 51% |
| 26 | 3.86 to 4.07 | 1.69 | 0.21 | 0.967 | K 50% |
| 27 | 3.94 to 4.14 | 1.70 | 0.21 | 0.966 | K 51% |
| 28 | 4.04 to 4.24 | 1.79 | 0.24 | 0.964 | K 51% |
| 29 | 4.15 to 4.32 | 1.83 | 0.19 | 0.963 | K 49% |
| 30 | 4.21 to 4.40 | 1.80 | 0.26 | 0.961 | K 46% |
| 31 | 4.30 to 4.49 | 1.82 | 0.24 | 0.960 | K 46% |
| 32 | 4.36 to 4.57 | 1.74 | 0.20 | 0.958 | K 48% |
| 33 | 4.49 to 4.66 | 1.74 | 0.18 | 0.957 | K 46% |
| 34 | 4.59 to 4.74 | 1.66 | 0.17 | 0.955 | K 45% |
| 35 | 4.64 to 4.86 | 1.66 | 0.18 | 0.954 | K 44% |
| 36 | 4.72 to 4.97 | 1.49 | 0.18 | 0.952 | K 42% |
| 37 | 4.83 to 5.02 | 1.54 | 0.20 | 0.950 | K 40% |
| 38 | 4.95 to 5.15 | 1.44 | 0.20 | 0.947 | K 39% |
| 39 | 5.02 to 5.30 | 1.42 | 0.20 | 0.945 | K 34% |
| 40 | 5.16 to 5.39 | 1.49 | 0.15 | 0.942 | K 33% |
| 41 | 5.25 to 5.51 | 1.64 | 0.17 | 0.940 | O 41% |
| 42 | 5.40 to 5.62 | 1.54 | 0.21 | 0.938 | O 45% |
| 43 | 5.46 to 5.72 | 1.54 | 0.15 | 0.936 | O 50% |
| 44 | 5.58 to 5.82 | 1.52 | 0.17 | 0.934 | O 53% |
| 45 | 5.70 to 5.95 | 1.48 | 0.19 | 0.931 | O 51% |
| 46 | 5.87 to 6.12 | 1.34 | 0.13 | 0.927 | O 45% |
| 47 | 6.04 to 6.35 | 1.28 | 0.12 | 0.922 | O 52% |
| 48 | 6.22 to 6.50 | 1.17 | 0.16 | 0.918 | O 59% |
| 49 | 6.42 to 6.77 | 1.11 | 0.18 | 0.913 | O 53% |
| 50 | 6.81 to 7.22 | 0.92 | 0.07 | 0.902 | O 64% |
| 51 | 7.91 to 8.23 | 0.82 | 0.08 | 0.872 | Ca 73% |
| 52 | 8.68 to 9.43 | 0.85 | 0.04 | 0.848 | Ca 67% |
| 53 | 9.80 to 10.16 | 1.40 | 0.06 | 0.814 | F 92% |
| 54 | 10.87 to 10.98 | 0.72 | 0.14 | 0.780 | O 54% |
| 55 | 10.96 to 11.09 | 0.48 | 0.05 | 0.777 | O 82% |
| 56 | 11.00 to 11.18 | 0.53 | 0.07 | 0.774 | O 77% |
| 57 | 11.12 to 11.33 | 0.59 | 0.06 | 0.770 | O 74% |
| 58 | 11.22 to 11.54 | 0.62 | 0.05 | 0.763 | O 78% |
| 59 | 11.54 to 11.76 | 0.49 | 0.05 | 0.754 | O 84% |
| 60 | 11.74 to 11.88 | 0.53 | 0.04 | 0.749 | O 84% |
| 61 | 11.84 to 12.24 | 0.37 | 0.06 | 0.739 | O 88% |
| 62 | 12.07 to 12.88 | 0.28 | 0.04 | 0.726 | O 88% |
| 63 | 13.09 to 13.23 | 0.23 | 0.01 | 0.701 | O 76% |
| 64 | 13.24 to 13.42 | 0.27 | 0.02 | 0.694 | O 77% |
| 65 | 13.39 to 13.76 | 0.26 | 0.02 | 0.685 | O 78% |
| 66 | 14.09 to 14.37 | 0.32 | 0.01 | 0.661 | O 78% |
| 67 | 20.55 to 21.37 | 0.16 | 0.02 | 0.425 | O 82% |
| 68 | 21.28 to 21.88 | 0.24 | 0.05 | 0.404 | O 82% |
| 69 | 21.62 to 22.10 | 0.19 | 0.04 | 0.394 | O 81% |
| 70 | 22.63 to 22.88 | 0.17 | 0.01 | 0.366 | O 82% |
| 71 | 22.87 to 23.63 | 0.21 | 0.01 | 0.355 | O 81% |
| 72 | 23.64 to 23.79 | 0.17 | 0.01 | 0.339 | O 82% |
| 73 | 23.76 to 24.10 | 0.19 | 0.01 | 0.332 | O 85% |
| 74 | 23.87 to 24.44 | 0.20 | 0.01 | 0.325 | O 84% |
| 75 | 24.13 to 25.06 | 0.20 | 0.01 | 0.312 | O 87% |
| 76 | 24.75 to 25.66 | 0.18 | 0.02 | 0.301 | O 87% |
| 77 | 25.81 to 26.17 | 0.17 | 0.01 | 0.279 | O 89% |
| 78 | 26.23 to 26.68 | 0.23 | 0.00 | 0.268 | O 89% |

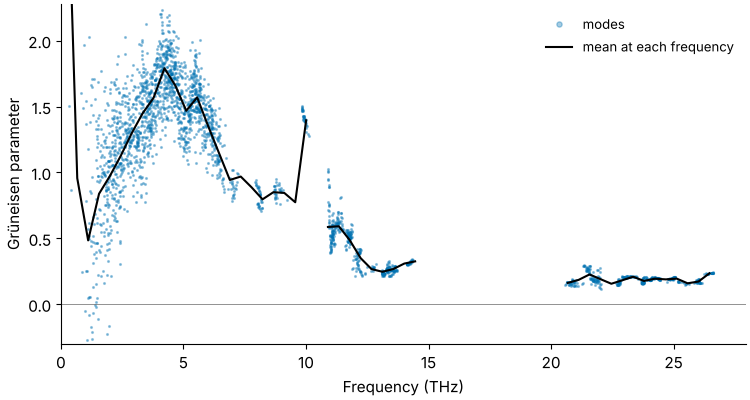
The volume Grüneisen parameters of 2,500 modes of F2 picked at random from the mesh, of which 27 lie outside the plot. A positive one softens as the crystal swells. Modes with a negative one hold 1.2% of the heat capacity at 300 K.

#### Expansion to first order

Warming at a fixed cell builds up a thermal pressure, positive in compression, whose slope with temperature is Σ c·γᵢ/V over the modes, where c is a mode's heat capacity. Letting the cell yield turns that into α = S·Σ c·γ/V. At 300 K, Cv = 2.4768 k per atom and V = 17.056 Å³ per atom, so Cv/V = 2.0050 MPa/K.

| Direction | γ, weighted by heat capacity | Thermal pressure's slope (MPa/K) | α (10⁻⁶/K) |
| --- | --- | --- | --- |
| xx | 1.564 | 3.135 | 53.06 |
| yy | 0.957 | 1.919 | 4.90 |
| zz | 0.894 | 1.793 | 14.29 |
| yz | −0.089 | −0.179 | 1.10 |
| xz | 0.037 | 0.074 | 8.22 |
| xy | −0.143 | −0.286 | 2.66 |

The first three add up to a volume coefficient of 72.3×10⁻⁶/K, and the shears are engineering strains. The tensor's principal values are 4.8, 13.9, 53.5×10⁻⁶/K. Zero-point motion alone swells the static cell by 0.99% in volume. The heat capacity at constant pressure adds T·V·α·C·α, which is 0.0745 k per atom at 300 K.

| T (K) | γ = αBV/Cv | α along a (10⁻⁶/K) | along b | along c | α volume | Volume over the static one (%) | Cp (J/(K mol of atoms)) |
| --- | --- | --- | --- | --- | --- | --- | --- |
| 30 | 0.979 | 10.85 | −0.98 | −1.14 | 8.60 | 1.001 | 2.751 |
| 40 | 1.111 | 17.16 | −1.09 | 0.64 | 16.25 | 1.014 | 4.587 |
| 50 | 1.186 | 23.22 | −1.01 | 2.72 | 24.14 | 1.034 | 6.385 |
| 75 | 1.257 | 34.66 | −0.37 | 7.30 | 40.18 | 1.116 | 10.061 |
| 100 | 1.260 | 41.38 | 0.55 | 10.44 | 50.54 | 1.230 | 12.666 |
| 125 | 1.242 | 45.38 | 1.46 | 12.50 | 57.22 | 1.365 | 14.596 |
| 150 | 1.218 | 47.90 | 2.26 | 13.89 | 61.72 | 1.514 | 16.101 |
| 200 | 1.170 | 50.74 | 3.48 | 15.58 | 67.21 | 1.838 | 18.347 |
| 250 | 1.130 | 52.21 | 4.30 | 16.53 | 70.31 | 2.182 | 19.977 |
| 300 | 1.098 | 53.06 | 4.87 | 17.12 | 72.25 | 2.539 | 21.213 |
| 350 | 1.074 | 53.61 | 5.27 | 17.52 | 73.55 | 2.904 | 22.172 |
| 400 | 1.057 | 53.97 | 5.56 | 17.80 | 74.46 | 3.274 | 22.930 |
| 450 | 1.043 | 54.23 | 5.78 | 18.01 | 75.12 | 3.648 | 23.541 |
| 500 | 1.032 | 54.42 | 5.94 | 18.16 | 75.61 | 4.025 | 24.044 |
| 600 | 1.017 | 54.67 | 6.17 | 18.37 | 76.29 | 4.785 | 24.829 |

Under 30 K the mesh is too coarse for the few modes that count. By 700 K the strain from warming has passed 1.7% in the mean or 3% in one direction, and a theory of first order gives no value.

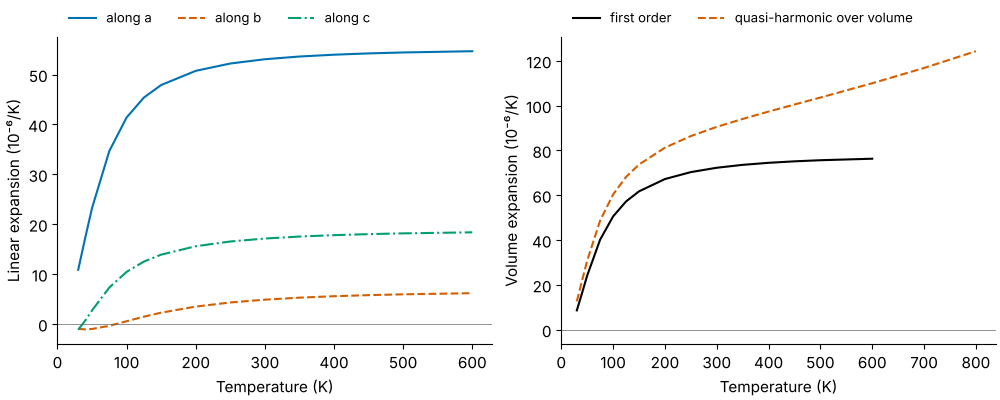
The coefficients of thermal expansion of F2, along the conventional cell's axes to first order (left) and of its volume (right). The first-order curves end before the strain from warming passes 1.7% in the mean or 3% in one direction. The quasi-harmonic curve ends where its least free energy leaves the volumes in the fit, or at 1,000 K.

#### The quasi-harmonic approximation over volume

At each of these volumes the cell's shape and the atoms were relaxed in the static potential, and the phonons were calculated again. Energies are in meV per atom, the static one being measured from the static minimum.

| Change (%) | Volume (Å³/atom) | Static energy | Static pressure (GPa) | Lowest mode (THz) | Mean (THz) | Phonons' free energy at 0 K | 300 K | 600 K | 900 K | In the fit |
| --- | --- | --- | --- | --- | --- | --- | --- | --- | --- | --- |
| −3.5 | 16.459 | 2.15 | 1.207 | 0.05 | 8.715 | 54.06 | 10.07 | −101.91 | −251.51 | yes |
| −2.0 | 16.714 | 0.68 | 0.652 | 0.05i | 8.624 | 53.50 | 8.60 | −104.67 | −255.60 | yes |
| −1.0 | 16.885 | 0.17 | 0.314 | 0.05i | 8.567 | 53.14 | 7.70 | −106.36 | −258.11 | yes |
| 0.0 | 17.056 | 0.00 | 0.000 | 0.04i | 8.513 | 52.81 | 6.86 | −107.95 | −260.46 | yes |
| 1.0 | 17.226 | 0.16 | −0.295 | 0.05i | 8.463 | 52.50 | 6.05 | −109.47 | −262.72 | yes |
| 2.0 | 17.397 | 0.62 | −0.573 | 0.08i | 8.410 | 52.17 | 5.13 | −111.21 | −265.29 | yes |
| 3.5 | 17.652 | 1.84 | −0.949 | 0.13i | 8.330 | 51.67 | 3.68 | −113.99 | −269.41 | yes |
| 5.0 | 17.908 | 3.63 | −1.286 | 0.17i | 8.260 | 51.24 | 2.45 | −116.31 | −272.86 | yes |
| 7.0 | 18.249 | 6.80 | −1.678 | 0.19i | 8.175 | 50.71 | 0.86 | −119.35 | −277.38 | yes |
| 9.5 | 18.676 | 11.82 | −2.081 | 0.24i | 8.072 | 50.07 | −1.25 | −123.41 | −283.41 | yes |

Modes that are imaginary or under 0.1 THz are left out of the sums, and take their entropy with them. So the fit uses the longest run of volumes round the static one in which a real lowest mode keeps a third of its frequency, the share that is left out changes by under 0.05%, the cell relaxed, and the results lie on smooth curves.

The static energy is fitted by a third-order Birch–Murnaghan curve, which gives the calculated pressures within 0.01 GPa, and the phonons' free energy by a parabola, which misses it at 300 K by at most 0.096 meV per atom. Their sum F is least at the equilibrium volume. There B = V·∂²F/∂V², α = (∂s/∂V)/B with s the entropy, and Cp = Cv + T·V·B·α².

| T (K) | Volume (Å³/atom) | B (GPa) | α volume (10⁻⁶/K) | The same to first order | Cp (J/(K mol of atoms)) |
| --- | --- | --- | --- | --- | --- |
| 0 | 17.2313 | 29.6 | 0.0 | 0.0 | 0.000 |
| 50 | 17.2407 | 29.5 | 30.8 | 24.1 | 6.528 |
| 75 | 17.2584 | 29.2 | 48.7 | 40.2 | 10.212 |
| 100 | 17.2817 | 28.9 | 60.3 | 50.5 | 12.806 |
| 125 | 17.3100 | 28.6 | 68.2 | 57.2 | 14.725 |
| 150 | 17.3405 | 28.3 | 73.7 | 61.7 | 16.223 |
| 200 | 17.4081 | 27.6 | 81.2 | 67.2 | 18.466 |
| 250 | 17.4813 | 26.9 | 86.4 | 70.3 | 20.103 |
| 300 | 17.5589 | 26.2 | 90.5 | 72.3 | 21.357 |
| 350 | 17.6398 | 25.6 | 94.0 | 73.6 | 22.341 |
| 400 | 17.7246 | 24.9 | 97.3 | 74.5 | 23.134 |
| 450 | 17.8127 | 24.2 | 100.5 | 75.1 | 23.789 |
| 500 | 17.9037 | 23.5 | 103.6 | 75.6 | 24.344 |
| 600 | 18.0960 | 22.1 | 110.0 | 76.3 | 25.265 |
| 700 | 18.3022 | 20.7 | 116.8 | none | 26.042 |
| 800 | 18.5239 | 19.3 | 124.3 | none | 26.761 |

By 900 K the least free energy has left the volumes in the fit, and no value is given.

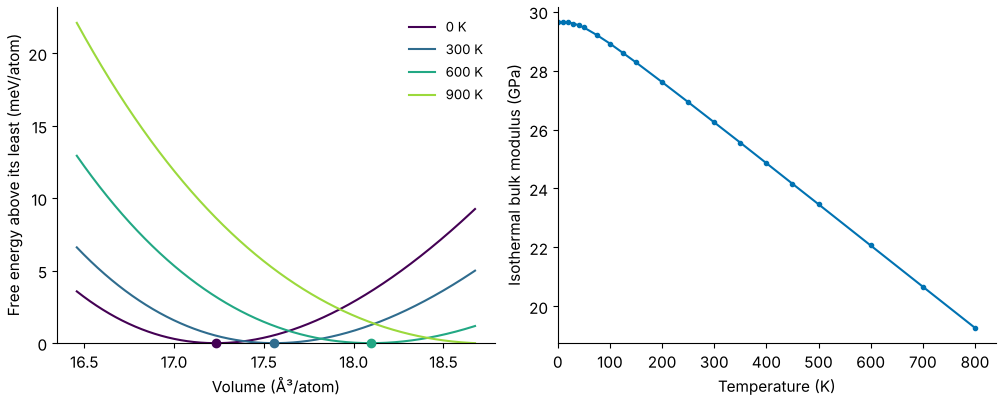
The fitted quasi-harmonic free energy of F2 against volume, each curve measured from its own lowest value, with a dot on each minimum that lies inside the range (left). The bulk modulus is the curvature at the minimum (right).

#### Error bars

The first-order calculation was repeated with a supercell of 182 atoms, a mesh of 8×6×6 and strains of ±1.0%. Its lowest mode is 0.29i THz. At 300 K the two runs give the following.

| Run | α along a (10⁻⁶/K) | along b | along c | α volume | γ = αBV/Cv | Static B (GPa) | Cp (J/(K mol of atoms)) | Entropy (J/(K mol of atoms)) |
| --- | --- | --- | --- | --- | --- | --- | --- | --- |
| Main | 53.06 | 4.87 | 17.12 | 72.25 | 1.10 | 30.47 | 21.21 | 28.50 |
| Repeated | 52.81 | 4.52 | 27.00 | 81.13 | 1.24 | 30.58 | 21.30 | 28.56 |

The fit over volume was repeated without an outer volume.

| Fit | B (GPa) | α volume (10⁻⁶/K) |
| --- | --- | --- |
| All volumes | 26.24 | 90.50 |
| Without the smallest | 26.12 | 90.59 |
| Without the largest | 26.44 | 89.58 |

The potential was tested against r²SCAN+rVV10 in a cell of 26 atoms of F2, at rest and with every atom moved at random by about 0.06 Å along each axis, one way and then the opposite way. The part of the forces that changes sign is harmonic, and the part that keeps its sign is anharmonic.

| Part | DFT's rms force (eV/Å) | The potential's over DFT's, by least squares | Rms miss |
| --- | --- | --- | --- |
| Harmonic | 1.5970 | 0.99 | 2% |
| Anharmonic | 0.6049 | 0.98 | 2% |

Scaling each set of constants to match DFT gives a further row. The expansion goes as the cubic constants over the square of the harmonic ones, γ as their plain ratio, B as the harmonic ones, and the entropy as −1.5R times their logarithm.

| Value | Source | Arithmetic | Change |
| --- | --- | --- | --- |
| Volume expansion, first order (10⁻⁶/K) | supercell, mesh and strain | 81.13 − 72.25 | 8.88 |
| Volume expansion, first order (10⁻⁶/K) | the two theories | 90.50 − 72.25 | 18.25 |
| Volume expansion, first order (10⁻⁶/K) | the potential against DFT | 72.25 × (0.99²/0.98 − 1) | 0.01 |
| Volume expansion, quasi-harmonic over volume (10⁻⁶/K) | the two theories | 72.25 − 90.50 | −18.25 |
| Volume expansion, quasi-harmonic over volume (10⁻⁶/K) | the fit's range | 89.58 − 90.50 | −0.92 |
| Volume expansion, quasi-harmonic over volume (10⁻⁶/K) | the potential against DFT | 90.50 × (0.99²/0.98 − 1) | 0.01 |
| Grüneisen parameter, αBV/Cv | supercell, mesh and strain | 1.24 − 1.10 | 0.14 |
| Grüneisen parameter, αBV/Cv | the two theories | 18.25 × 0.0152, which is BV/Cv in 10⁶ K | 0.28 |
| Grüneisen parameter, αBV/Cv | the potential against DFT | 1.10 × (0.99/0.98 − 1) | 0.01 |
| Cp (J/(K mol of atoms)) | supercell, mesh and strain | 21.30 − 21.21 | 0.09 |
| Cp (J/(K mol of atoms)) | the expansion's bar | 2 × 20.30/72.25 × 0.62, which is Cp − Cv | 0.35 |
| Vibrational entropy (J/(K mol of atoms)) | supercell, mesh and strain | 28.56 − 28.50 | 0.06 |
| Vibrational entropy (J/(K mol of atoms)) | the potential against DFT | 1.5R × ln 0.99 | −0.13 |
| Static bulk modulus (GPa) | supercell, mesh and strain | 30.58 − 30.47 | 0.11 |
| Static bulk modulus (GPa) | the potential against DFT | 30.47 × (1/0.99 − 1) | 0.31 |
| Bulk modulus, quasi-harmonic over volume (GPa) | the fit's range | 26.44 − 26.24 | 0.20 |
| Bulk modulus, quasi-harmonic over volume (GPa) | the potential against DFT | 26.24 × (1/0.99 − 1) | 0.27 |

A value's bar is the root of the sum of the squares of its changes, and at least one in the last place that is printed.

### The polymorph's values

| At 300 K | Value | Error bar | The bar covers |
| --- | --- | --- | --- |
| Volume expansion, first order (10⁻⁶/K) | 72.3 | ±20.3 | supercell, mesh and strain; the two theories; the potential against DFT |
| Volume expansion, quasi-harmonic over volume (10⁻⁶/K) | 90.5 | ±18.3 | the two theories; the fit's range; the potential against DFT |
| Grüneisen parameter, αBV/Cv | 1.10 | ±0.31 | supercell, mesh and strain; the two theories; the potential against DFT |
| Cp (J/(K mol of atoms)) | 21.21 | ±0.36 | supercell, mesh and strain; the expansion's bar |
| Vibrational entropy (J/(K mol of atoms)) | 28.50 | ±0.14 | supercell, mesh and strain; the potential against DFT |
| Static bulk modulus (GPa) | 30.5 | ±0.3 | supercell, mesh and strain; the potential against DFT |
| Bulk modulus, quasi-harmonic over volume (GPa) | 26.2 | ±0.3 | the fit's range; the potential against DFT |
| Cp (J/(g K)) | 0.537 | ±0.009 | supercell, mesh and strain; the expansion's bar |
| Debye temperature of the hot limit, from the mean square frequency (K) | 695 | not calculated | nothing |

The linear expansion of F2 at 300 K, to first order and in 10⁻⁶/K, is:

| Run | Along a | Along b | Along c | Least principal value | Middle | Greatest |
| --- | --- | --- | --- | --- | --- | --- |
| Main | 53.1 | 4.9 | 17.1 | 4.8 | 13.9 | 53.5 |
| Repeated with other settings | 52.8 | 4.5 | 27.0 | 3.6 | 23.9 | 53.6 |

As a test, six supercells were drawn from the harmonic phonons' own distribution of displacements, with zero-point motion. This is the rms force that the harmonic constants miss in them, as a share of the whole, at the first of 100, 300 and 600 K where it passes 40%. A large share need not shift an element's mean frequency much.

| T (K) | All atoms of F2 | O | F | K | Ca | Se | Pb |
| --- | --- | --- | --- | --- | --- | --- | --- |
| 300 | 33% | 35% | 36% | 42% | 26% | 31% | 35% |
| 600 | 45% | 48% | 52% | 54% | 40% | 39% | 46% |

No bar covers anharmonicity beyond the quasi-harmonic level or the functional's error. The test against DFT enters only as overall ratios of the forces in a fixed cell, and strains nothing, so the potential's error can be far over these bars, most of all in the bulk modulus. With the force constants interpolated between the supercell's own wave vectors, F2 has imaginary modes down to 0.21i THz, which are left out of any sum that meets them. At q = (0, −1/6, 0) in the conventional cell's reciprocal axes, interpolation gives 0.21i THz, and a supercell that holds that wave vector gives 0.43 THz. So that mode is an artefact of the interpolation. In F2 45% of the rms force at 600 K isn't harmonic, so its values at that temperature and above are rough. For K in F2 42% of the rms force isn't harmonic at 300 K, so that element's motion is rough from there. No separate long-range electric term is added to the phonons, so the splitting of longitudinal from transverse optical modes is missing at Γ and rough near it. Values above room temperature assume that the phase survives.

## Thermal conductivity of the lattice of polymorph F2

The phonons here are calculated in the learned interatomic potential that was used for the structure search.

Phonons carry heat in two ways. Each mode travels as a particle until it is scattered, which gives κ = Σ c·v·v·τ/V from its heat capacity c, group velocity v and lifetime τ. Where branches lie closer together than their widths, heat also passes between them like a wave. That second part, the coherence, comes from the terms of the Green–Kubo formula that join two different branches at one wave vector, each weighted by a Lorentzian of their difference in frequency with the sum of their widths. It is negligible in simple crystals, but its share grows with temperature, and it can dominate in large or soft cells. Both need the modes' widths, and so the cubic part of the energy.

Polymorph F2's values are those of ordering F2-1 (P1, 26 atoms) alone. It stands for 100% of the weight at 300 K, which is its own and that of any other orderings that weren't calculated and are assigned to it. It is periodic, so disorder among the sites isn't included.

### Polymorph F2

The structure (26 atoms in the primitive cell) is at rest in the potential, and its harmonic constants come from a supercell of 364 atoms.

#### How anharmonic it is

Six supercells were drawn at each temperature from the harmonic phonons' own distribution of displacements, with zero-point motion and without modes under 0.3 THz. The measure is the rms of the force that the harmonic constants miss, over the rms of the whole force. Perturbation theory is taken here to be rough where that passes 0.4.

| T (K) | All atoms | O | F | K | Ca | Se | Pb |
| --- | --- | --- | --- | --- | --- | --- | --- |
| 100 | 0.205 | 0.207 | 0.212 | 0.262 | 0.203 | 0.198 | 0.276 |
| 300 | 0.334 | 0.345 | 0.365 | 0.423 | 0.262 | 0.311 | 0.349 |
| 600 | 0.453 | 0.482 | 0.522 | 0.542 | 0.400 | 0.387 | 0.461 |

#### Third-order force constants

Each atom of the primitive cell was moved by ±0.03 Å along each axis, together with each atom within 5.78 Å of it, in a supercell of 130 atoms. That took 44,136 supercells. From the force F on a third atom, Φ = −[F(+,+) − F(+,−) − F(−,+) + F(−,−)]/(4h²), where h is the step. The constants were kept for the 29,462 ordered sets of three atoms, the first in the primitive cell, that all lie within that range of one another. They should not depend on the order of the three, and averaging over the orders changed them by 0.46%. They should also sum to zero over any one atom, since moving the whole crystal costs nothing. The cut-off breaks that rule slightly, and restoring it changed them by 0.41%.

#### Widths

A mode decays into two others, or merges with one, at a rate given by the golden rule, and its width is that rate over 2π. The sum runs over a mesh of 225 wave vectors, of which 113 are distinct, with tetrahedra for the conservation of energy. Natural isotopes add a width that doesn't depend on temperature. Widths here are full widths in THz, and a lifetime is τ = 1/(2π × width). These are the optical modes at Γ. The rule fails for a mode that is wider than its frequency, and overstates the isotopes' width in a flat branch. No separate long-range electric term is added to the phonons, so the splitting of longitudinal from transverse optical modes is missing at Γ and rough near it.

| Mode | THz | Width at 100 K | 300 K | 600 K | From isotopes | Lifetime at 300 K (ps) |
| --- | --- | --- | --- | --- | --- | --- |
| 4 | 1.65 | 0.0293 | 0.1038 | 0.2115 | 0.0001 | 1.53 |
| 5 | 1.76 | 0.0258 | 0.0901 | 0.1831 | 0.0004 | 1.76 |
| 6 | 1.82 | 0.0368 | 0.1276 | 0.2594 | 0.0001 | 1.25 |
| 7 | 1.91 | 0.0352 | 0.1226 | 0.2495 | 0.0002 | 1.30 |
| 8 | 2.01 | 0.0335 | 0.1153 | 0.2341 | 0.0005 | 1.37 |
| 9 | 2.19 | 0.0405 | 0.1406 | 0.2859 | 0.0004 | 1.13 |
| 10 | 2.25 | 0.0576 | 0.1912 | 0.3870 | 0.0003 | 0.831 |
| 11 | 2.48 | 0.0370 | 0.1246 | 0.2527 | 0.0004 | 1.27 |
| 12 | 2.56 | 0.0600 | 0.1995 | 0.4036 | 0.0004 | 0.796 |
| 13 | 2.74 | 0.0410 | 0.1401 | 0.2844 | 0.0008 | 1.13 |
| 14 | 2.78 | 0.0602 | 0.2021 | 0.4093 | 0.0006 | 0.785 |
| 15 | 2.96 | 0.0569 | 0.1900 | 0.3846 | 0.0007 | 0.835 |
| 16 | 3.11 | 0.0503 | 0.1678 | 0.3398 | 0.0006 | 0.945 |
| 17 | 3.14 | 0.0587 | 0.1933 | 0.3908 | 0.0006 | 0.821 |
| 18 | 3.24 | 0.0585 | 0.1896 | 0.3828 | 0.0011 | 0.835 |
| 19 | 3.26 | 0.0910 | 0.2955 | 0.5964 | 0.0008 | 0.537 |
| 20 | 3.37 | 0.0534 | 0.1741 | 0.3515 | 0.0017 | 0.906 |
| 21 | 3.53 | 0.0684 | 0.2203 | 0.4446 | 0.0017 | 0.717 |
| 22 | 3.59 | 0.0615 | 0.1999 | 0.4039 | 0.0009 | 0.793 |
| 23 | 3.66 | 0.0510 | 0.1652 | 0.3333 | 0.0006 | 0.960 |
| 24 | 3.83 | 0.0470 | 0.1554 | 0.3144 | 0.0011 | 1.02 |
| 25 | 3.88 | 0.0551 | 0.1771 | 0.3571 | 0.0016 | 0.890 |
| 26 | 3.98 | 0.0790 | 0.2514 | 0.5066 | 0.0017 | 0.629 |
| 27 | 4.09 | 0.0993 | 0.3053 | 0.6131 | 0.0003 | 0.521 |
| 28 | 4.18 | 0.0546 | 0.1697 | 0.3412 | 0.0009 | 0.933 |
| 29 | 4.23 | 0.0614 | 0.1901 | 0.3823 | 0.0021 | 0.828 |
| 30 | 4.30 | 0.0968 | 0.2903 | 0.5815 | 0.0011 | 0.546 |
| 31 | 4.43 | 0.0901 | 0.2731 | 0.5483 | 0.0023 | 0.578 |
| 32 | 4.46 | 0.0746 | 0.2284 | 0.4589 | 0.0010 | 0.694 |
| 33 | 4.55 | 0.1152 | 0.3398 | 0.6794 | 0.0014 | 0.466 |
| 34 | 4.61 | 0.1050 | 0.3127 | 0.6264 | 0.0007 | 0.508 |
| 35 | 4.65 | 0.0922 | 0.2740 | 0.5486 | 0.0027 | 0.575 |
| 36 | 4.81 | 0.1011 | 0.2983 | 0.5967 | 0.0012 | 0.531 |
| 37 | 4.88 | 0.0990 | 0.2958 | 0.5929 | 0.0011 | 0.536 |
| 38 | 4.98 | 0.1073 | 0.3236 | 0.6498 | 0.0011 | 0.490 |
| 39 | 5.04 | 0.1152 | 0.3381 | 0.6764 | 0.0017 | 0.468 |
| 40 | 5.20 | 0.1193 | 0.3526 | 0.7071 | 0.0008 | 0.450 |
| 41 | 5.30 | 0.1287 | 0.3727 | 0.7447 | 0.0006 | 0.426 |
| 42 | 5.39 | 0.1054 | 0.3201 | 0.6448 | 0.0008 | 0.496 |
| 43 | 5.47 | 0.0919 | 0.2781 | 0.5605 | 0.0011 | 0.570 |
| 44 | 5.65 | 0.1441 | 0.4344 | 0.8751 | 0.0021 | 0.365 |
| 45 | 5.68 | 0.1645 | 0.4845 | 0.9717 | 0.0009 | 0.328 |
| 46 | 5.95 | 0.1322 | 0.3851 | 0.7721 | 0.0006 | 0.413 |
| 47 | 6.15 | 0.1663 | 0.4945 | 0.9949 | 0.0015 | 0.321 |
| 48 | 6.31 | 0.1683 | 0.4895 | 0.9811 | 0.0016 | 0.324 |
| 49 | 6.47 | 0.1581 | 0.4850 | 0.9799 | 0.0026 | 0.326 |
| 50 | 7.10 | 0.1793 | 0.5053 | 1.0098 | 0.0007 | 0.315 |
| 51 | 7.95 | 0.1230 | 0.3446 | 0.6877 | 0.0151 | 0.443 |
| 52 | 8.87 | 0.1176 | 0.3090 | 0.6118 | 0.0397 | 0.456 |
| 53 | 10.09 | 0.1452 | 0.3487 | 0.6807 | 0.0000 | 0.456 |
| 54 | 10.92 | 0.1183 | 0.2852 | 0.5568 | 0.0504 | 0.474 |
| 55 | 10.96 | 0.0882 | 0.2070 | 0.4035 | 0.0035 | 0.756 |
| 56 | 11.03 | 0.0793 | 0.1889 | 0.3690 | 0.0082 | 0.808 |
| 57 | 11.16 | 0.0859 | 0.1994 | 0.3881 | 0.0032 | 0.786 |
| 58 | 11.22 | 0.0838 | 0.1915 | 0.3715 | 0.0048 | 0.811 |
| 59 | 11.61 | 0.0503 | 0.1188 | 0.2332 | 0.0095 | 1.24 |
| 60 | 11.74 | 0.0936 | 0.2071 | 0.4002 | 0.0019 | 0.761 |
| 61 | 11.84 | 0.1595 | 0.3579 | 0.6933 | 0.0015 | 0.443 |
| 62 | 12.07 | 0.0702 | 0.1677 | 0.3282 | 0.0050 | 0.921 |
| 63 | 13.09 | 0.0563 | 0.1243 | 0.2391 | 0.0000 | 1.28 |
| 64 | 13.28 | 0.0299 | 0.0700 | 0.1355 | 0.0176 | 1.82 |
| 65 | 13.60 | 0.0413 | 0.0937 | 0.1811 | 0.0164 | 1.45 |
| 66 | 14.22 | 0.0334 | 0.0806 | 0.1595 | 0.0315 | 1.42 |
| 67 | 20.86 | 0.0391 | 0.0976 | 0.1947 | 0.0258 | 1.29 |
| 68 | 21.50 | 0.0311 | 0.0958 | 0.1961 | 0.0142 | 1.45 |
| 69 | 21.69 | 0.0181 | 0.0692 | 0.1459 | 0.0236 | 1.71 |
| 70 | 22.87 | 0.0484 | 0.1154 | 0.2233 | 0.0049 | 1.32 |
| 71 | 23.04 | 0.0228 | 0.0528 | 0.1023 | 0.0314 | 1.89 |
| 72 | 23.67 | 0.0368 | 0.1197 | 0.2472 | 0.0368 | 1.02 |
| 73 | 23.78 | 0.0153 | 0.0380 | 0.0743 | 0.1112 | 1.07 |
| 74 | 23.84 | 0.0480 | 0.1742 | 0.3649 | 0.0201 | 0.819 |
| 75 | 24.13 | 0.0275 | 0.0624 | 0.1185 | 0.0184 | 1.97 |
| 76 | 24.76 | 0.0211 | 0.0462 | 0.0870 | 0.0530 | 1.60 |
| 77 | 25.93 | 0.0503 | 0.1082 | 0.2025 | 0.0531 | 0.986 |
| 78 | 26.60 | 0.1221 | 0.2610 | 0.4872 | 0.0563 | 0.502 |

Over the whole mesh at 300 K, with the branches numbered by frequency and the means weighted by heat capacity:

| Branch | Mean THz | Heat capacity (kJ/(m³ K)) | Mean speed (km/s) | Mean width (THz) | Particle conductivity (mW/(m K)) |
| --- | --- | --- | --- | --- | --- |
| 1 | 0.95 | 30.7 | 1.214 | 0.0913 | 75.0 |
| 2 | 1.14 | 30.9 | 1.115 | 0.0845 | 80.6 |
| 3 | 1.36 | 30.9 | 0.822 | 0.0883 | 44.5 |
| 4 | 1.61 | 31.0 | 0.617 | 0.0996 | 7.8 |
| 5 | 1.75 | 30.9 | 0.554 | 0.1079 | 6.2 |
| 6 | 1.88 | 30.9 | 0.549 | 0.1090 | 5.8 |
| 7 | 2.00 | 30.9 | 0.550 | 0.1214 | 5.3 |
| 8 | 2.15 | 30.8 | 0.474 | 0.1408 | 3.5 |
| 9 | 2.25 | 30.8 | 0.465 | 0.1443 | 3.0 |
| 10 | 2.37 | 30.8 | 0.423 | 0.1446 | 2.7 |
| 11 | 2.51 | 30.7 | 0.433 | 0.1669 | 2.4 |
| 12 | 2.62 | 30.7 | 0.432 | 0.1623 | 2.3 |
| 13 | 2.74 | 30.6 | 0.428 | 0.1689 | 2.2 |
| 14 | 2.85 | 30.6 | 0.448 | 0.1853 | 2.2 |
| 15 | 2.96 | 30.6 | 0.410 | 0.1804 | 1.8 |
| 16 | 3.07 | 30.5 | 0.368 | 0.1912 | 1.4 |
| 17 | 3.16 | 30.5 | 0.406 | 0.1884 | 1.7 |
| 18 | 3.27 | 30.4 | 0.357 | 0.1973 | 1.2 |
| 19 | 3.35 | 30.4 | 0.339 | 0.2027 | 1.1 |
| 20 | 3.43 | 30.4 | 0.358 | 0.2047 | 1.2 |
| 21 | 3.51 | 30.3 | 0.332 | 0.2066 | 1.1 |
| 22 | 3.60 | 30.3 | 0.375 | 0.2009 | 1.3 |
| 23 | 3.69 | 30.2 | 0.375 | 0.2062 | 1.4 |
| 24 | 3.78 | 30.2 | 0.385 | 0.2045 | 1.4 |
| 25 | 3.86 | 30.2 | 0.368 | 0.2029 | 1.3 |
| 26 | 3.95 | 30.1 | 0.352 | 0.2121 | 1.2 |
| 27 | 4.04 | 30.1 | 0.401 | 0.2230 | 1.4 |
| 28 | 4.14 | 30.0 | 0.408 | 0.2306 | 1.5 |
| 29 | 4.24 | 30.0 | 0.349 | 0.2293 | 1.0 |
| 30 | 4.32 | 29.9 | 0.336 | 0.2485 | 0.9 |
| 31 | 4.41 | 29.9 | 0.371 | 0.2595 | 1.1 |
| 32 | 4.49 | 29.8 | 0.377 | 0.2590 | 1.1 |
| 33 | 4.57 | 29.8 | 0.309 | 0.2711 | 0.7 |
| 34 | 4.65 | 29.7 | 0.293 | 0.2765 | 0.6 |
| 35 | 4.73 | 29.7 | 0.364 | 0.2826 | 0.9 |
| 36 | 4.83 | 29.6 | 0.364 | 0.2845 | 0.9 |
| 37 | 4.93 | 29.6 | 0.392 | 0.2947 | 1.1 |
| 38 | 5.04 | 29.5 | 0.347 | 0.3052 | 0.8 |
| 39 | 5.16 | 29.4 | 0.410 | 0.3071 | 1.0 |
| 40 | 5.29 | 29.3 | 0.318 | 0.3094 | 0.6 |
| 41 | 5.40 | 29.3 | 0.367 | 0.3273 | 0.8 |
| 42 | 5.51 | 29.2 | 0.321 | 0.3249 | 0.6 |
| 43 | 5.61 | 29.1 | 0.323 | 0.3424 | 0.6 |
| 44 | 5.70 | 29.1 | 0.354 | 0.3602 | 0.7 |
| 45 | 5.82 | 29.0 | 0.438 | 0.3849 | 0.9 |
| 46 | 5.98 | 28.9 | 0.463 | 0.4028 | 1.0 |
| 47 | 6.18 | 28.7 | 0.431 | 0.4425 | 0.8 |
| 48 | 6.37 | 28.6 | 0.383 | 0.4597 | 0.6 |
| 49 | 6.58 | 28.4 | 0.436 | 0.4969 | 0.7 |
| 50 | 6.99 | 28.1 | 0.454 | 0.5288 | 0.7 |
| 51 | 8.07 | 27.2 | 0.469 | 0.3675 | 1.0 |
| 52 | 8.86 | 26.4 | 0.739 | 0.3571 | 3.0 |
| 53 | 9.93 | 25.3 | 0.350 | 0.3420 | 0.6 |
| 54 | 10.94 | 24.3 | 0.132 | 0.2798 | 0.1 |
| 55 | 11.02 | 24.2 | 0.179 | 0.2068 | 0.2 |
| 56 | 11.10 | 24.1 | 0.219 | 0.2129 | 0.3 |
| 57 | 11.21 | 24.0 | 0.286 | 0.2050 | 0.6 |
| 58 | 11.41 | 23.8 | 0.394 | 0.2097 | 1.2 |
| 59 | 11.67 | 23.5 | 0.221 | 0.1536 | 0.5 |
| 60 | 11.81 | 23.3 | 0.208 | 0.1943 | 0.3 |
| 61 | 12.10 | 23.0 | 0.396 | 0.2137 | 1.2 |
| 62 | 12.44 | 22.6 | 0.856 | 0.2866 | 3.9 |
| 63 | 13.14 | 21.8 | 0.140 | 0.1709 | 0.2 |
| 64 | 13.33 | 21.6 | 0.239 | 0.1179 | 0.7 |
| 65 | 13.57 | 21.3 | 0.384 | 0.1267 | 1.5 |
| 66 | 14.21 | 20.6 | 0.294 | 0.1308 | 0.8 |
| 67 | 20.88 | 13.2 | 0.784 | 0.1372 | 3.8 |
| 68 | 21.54 | 12.6 | 0.691 | 0.1545 | 3.6 |
| 69 | 21.85 | 12.3 | 0.655 | 0.0981 | 3.3 |
| 70 | 22.77 | 11.4 | 0.364 | 0.1421 | 0.7 |
| 71 | 23.14 | 11.1 | 0.787 | 0.0917 | 5.0 |
| 72 | 23.74 | 10.5 | 0.187 | 0.2012 | 0.1 |
| 73 | 23.98 | 10.3 | 0.402 | 0.1301 | 1.2 |
| 74 | 24.20 | 10.1 | 0.561 | 0.1393 | 1.6 |
| 75 | 24.71 | 9.7 | 1.049 | 0.1331 | 6.9 |
| 76 | 25.13 | 9.4 | 0.972 | 0.1780 | 3.9 |
| 77 | 25.98 | 8.7 | 0.451 | 0.1700 | 0.6 |
| 78 | 26.46 | 8.3 | 0.447 | 0.2575 | 0.4 |

The heat capacity comes to 2.00 MJ/(m³ K), and the last column to 0.328 W/(m K). The mean mode moves at 0.43 km/s and has a width of 0.23 THz, against a mean spacing between branches of 26.68/78 = 0.34 THz. Weighted by the particle conductivity, the median speed is 1.68 km/s, the median lifetime 2.5 ps and the median mean free path 4.2 nm.

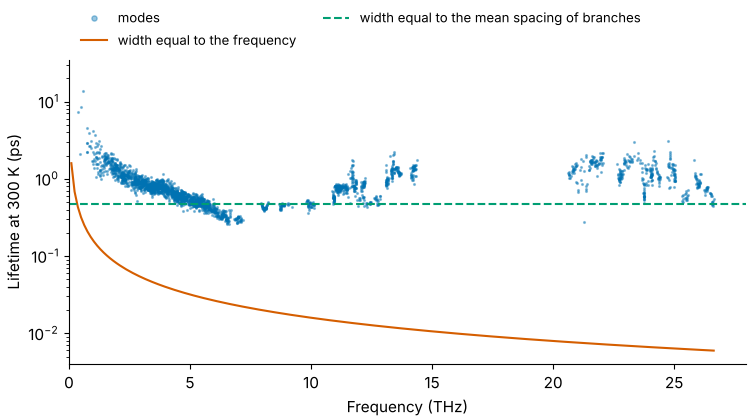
The lifetimes at 300 K of 2,500 modes of F2, picked at random from the mesh's distinct wave vectors. Modes below the dashed line overlap their neighbours, as do some above it where branches crowd. Below the solid line a mode would hardly oscillate, and none of those drawn lies there.

#### The conductivity

Conductivities are in W/(m K). x, y and z are the Cartesian axes in which the conventional cell's unit vectors are a = (−1.000, 0.000, 0.000), b = (0.041, −0.999, 0.000), c = (0.255, 0.485, 0.837).

| T (K) | xx | yy | zz | yz | xz | xy | Mean as particles | Mean between branches | Mean in total | Width ÷ frequency, capped at 100%, mean by heat capacity |
| --- | --- | --- | --- | --- | --- | --- | --- | --- | --- | --- |
| 50 | 3.490 | 1.635 | 2.715 | 0.116 | −0.507 | −0.269 | 2.557 | 0.056 | 2.613 | 0.8% |
| 100 | 1.450 | 0.812 | 1.131 | 0.010 | −0.181 | −0.109 | 0.946 | 0.184 | 1.131 | 1.9% |
| 150 | 1.071 | 0.675 | 0.845 | −0.014 | −0.120 | −0.079 | 0.604 | 0.260 | 0.864 | 2.8% |
| 200 | 0.931 | 0.628 | 0.735 | −0.023 | −0.096 | −0.066 | 0.459 | 0.305 | 0.765 | 3.5% |
| 300 | 0.822 | 0.592 | 0.645 | −0.032 | −0.075 | −0.057 | 0.328 | 0.358 | 0.686 | 5.0% |
| 400 | 0.771 | 0.575 | 0.606 | −0.035 | −0.065 | −0.053 | 0.261 | 0.389 | 0.650 | 6.4% |
| 500 | 0.736 | 0.564 | 0.583 | −0.036 | −0.059 | −0.051 | 0.218 | 0.410 | 0.628 | 7.8% |
| 600 | 0.709 | 0.556 | 0.568 | −0.037 | −0.054 | −0.050 | 0.187 | 0.424 | 0.611 | 9.3% |
| 750 | 0.679 | 0.548 | 0.553 | −0.038 | −0.050 | −0.049 | 0.154 | 0.440 | 0.593 | 11.4% |
| 900 | 0.657 | 0.543 | 0.543 | −0.038 | −0.046 | −0.049 | 0.130 | 0.451 | 0.581 | 13.6% |

At 300 K the principal values are 0.550, 0.652 and 0.856, and the terms between branches give 52% of the mean. From 300 to 600 K the mean goes as T to the power −0.17, where particles with a classical heat capacity would give −1. The value at 50 K hangs on few modes, and is the least sure.

With the heat capacity C, the mean conductivity gives the diffusivity κ/C, which sets how fast a change of temperature spreads, and the effusivity √(κC), which sets how much heat a surface takes up.

| T (K) | κ (W/(m K)) | C (MJ/(m³ K)) | Diffusivity (mm²/s) | Effusivity (W √s/(m² K)) |
| --- | --- | --- | --- | --- |
| 100 | 1.13 | 1.22 | 0.925 | 1180 |
| 300 | 0.686 | 2.00 | 0.342 | 1170 |
| 600 | 0.611 | 2.28 | 0.268 | 1180 |

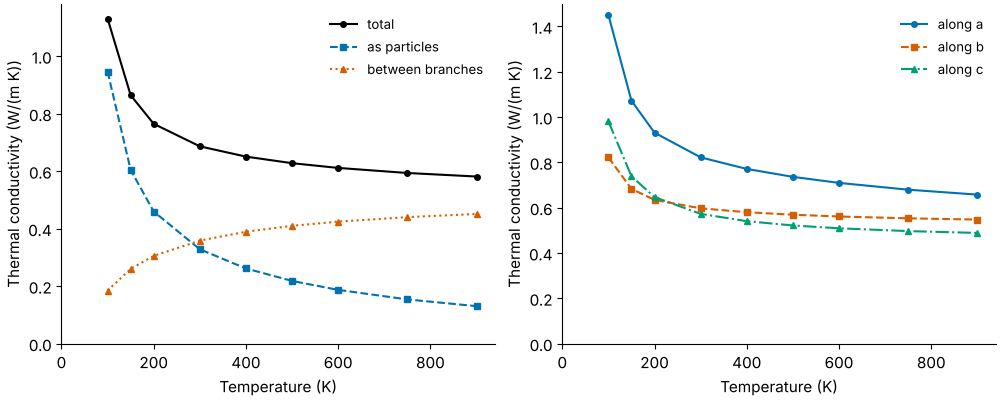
The lattice's thermal conductivity of F2, from the first run (on a mesh, with Lorentzian lines), as the mean over directions with its two parts (left), and in total along the conventional cell's axes (right).

#### Which phonons carry it

| Frequency (THz) | Particle conductivity at 300 K (mW/(m K)) |
| --- | --- |
| 0.00 to 1.33 | 194.7 |
| 1.33 to 2.67 | 44.4 |
| 2.67 to 4.00 | 20.3 |
| 4.00 to 5.34 | 13.7 |
| 5.34 to 6.67 | 6.6 |
| 6.67 to 8.00 | 0.9 |
| 8.00 to 9.34 | 3.8 |
| 9.34 to 10.67 | 0.6 |
| 10.67 to 12.01 | 3.9 |
| 12.01 to 13.34 | 5.2 |
| 13.34 to 14.68 | 2.7 |
| 14.68 to 16.01 | 0.0 |
| 16.01 to 17.34 | 0.0 |
| 17.34 to 18.68 | 0.0 |
| 18.68 to 20.01 | 0.0 |
| 20.01 to 21.35 | 3.8 |
| 21.35 to 22.68 | 7.0 |
| 22.68 to 24.01 | 6.9 |
| 24.01 to 25.35 | 11.7 |
| 25.35 to 26.68 | 1.8 |

| Mean free path up to (nm) | Share of the particle conductivity |
| --- | --- |
| 0.12 | 0.4% |
| 0.24 | 4.0% |
| 0.48 | 13.7% |
| 0.96 | 25.8% |
| 1.9 | 38.2% |
| 3.9 | 49.0% |
| 7.7 | 59.3% |
| 15 | 77.6% |
| 31 | 92.6% |

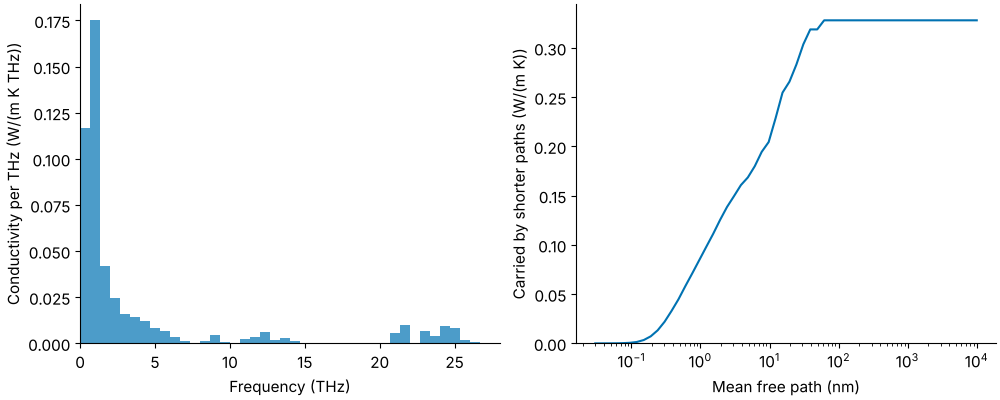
Which phonons of F2 carry the particle part of the conductivity at 300 K, by frequency (left) and accumulated over mean free path (right). Half of it comes from under 1.0 THz, and half from paths shorter than 4.2 nm.

Walls a distance L apart add a rate of about v/L to each mode. This is the mean conductivity with them, taking the terms between branches as unchanged, beside that of an isotopically pure crystal.

| T (K) | Large crystal | L = 10 nm | L = 30 nm | L = 100 nm | L = 1,000 nm | No isotopes |
| --- | --- | --- | --- | --- | --- | --- |
| 100 | 1.13 | 0.541 | 0.711 | 0.900 | 1.09 | 1.14 |
| 300 | 0.686 | 0.572 | 0.623 | 0.660 | 0.683 | 0.696 |
| 600 | 0.611 | 0.570 | 0.591 | 0.604 | 0.610 | 0.617 |

#### Convergence

At 300 K, as means over directions in W/(m K):

| Run | Wave vectors | Range of the constants (Å) | As particles | Between branches | Total |
| --- | --- | --- | --- | --- | --- |
| Main | 225 | 5.78 | 0.328 | 0.358 | 0.686 |
| Coarser mesh | 96 | 5.78 | 0.284 | 0.359 | 0.642 |
| Coarser mesh and shorter range | 96 | 4.74 | 0.285 | 0.359 | 0.644 |

The bar below also uses the test against r²SCAN+rVV10 that was made for the thermal expansion, in which the potential's harmonic forces were 0.99 times DFT's, and its anharmonic ones 0.98 times.

The runs' differences give an error bar on the mean at 300 K. Where the finer mesh gives more, what a mesh misses is taken to go as its spacing. The particle part goes as the harmonic constants to the power 3.5, over the square of the cubic ones, and the coherence roughly as the root of the harmonic ones. Scaling each set to match DFT's forces gives the last two rows.

| Source | Arithmetic | Change (W/(m K)) |
| --- | --- | --- |
| Mesh, carried on to an endless one | (0.686 − 0.642)/(∛(225/96) − 1) | 0.134 |
| Range of the constants | 0.644 − 0.642 | 0.002 |
| The potential against DFT, in the particle part | 0.328 × (0.98²/0.99^3.5 − 1) | −0.002 |
| The potential against DFT, in the coherence | 0.358 × (1/√0.99 − 1) | 0.002 |

The root of the sum of their squares is 0.134 W/(m K).

A finite mesh misses the longest sound waves, and relaxation times treat collisions that keep the crystal momentum as if they resisted the flow. Both tend to make the value too low, and leaving out four-phonon scattering and defects makes it too high.

### The polymorph's values

At 300 K the mean is 0.69 ± 0.13 W/(m K). That bar is the mean's alone, and covers the mesh and the range of the third-order constants, and the potential's difference from DFT. It doesn't cover the harmonic supercell's size, four-phonon scattering, the shift of frequencies with temperature or defects, which may matter more.

At 300 K F2 conducts 0.822, 0.597 and 0.572 W/(m K) along its conventional axes a, b and c. Half of its particle part comes from mean free paths under 4.2 nm, and grains of 30 nm would bring the mean down to 0.623 W/(m K).

With the force constants interpolated between the supercell's own wave vectors, F2 has imaginary modes down to 0.21i THz, which are left out of any sum that meets them. At q = (0, −1/6, 0) in the conventional cell's reciprocal axes, interpolation gives 0.21i THz, and a supercell that holds that wave vector gives 0.43 THz. So that mode is an artefact of the interpolation. In F2 45% of the rms force at 600 K isn't harmonic, so its values at that temperature and above are rough. For K in F2 42% of the rms force isn't harmonic at 300 K, so that element's motion is rough from there. No separate long-range electric term is added to the phonons, so the splitting of longitudinal from transverse optical modes is missing at Γ and rough near it. The values are for a perfect crystal, and assume that the phase survives at each temperature.



## Local structure and the atoms' vibrations of polymorph F2

The phonons here are calculated in the learned interatomic potential that was used for the structure search.

Total scattering and X-ray absorption fine structure see distances between atoms, blurred by vibration. Neighbours tend to move together, so the blur is less than their separate motions would give. For two atoms joined by the unit vector d, the mean square relative displacement is σ² = d·U₁·d + d·U₂·d − 2⟨(d·u₁)(d·u₂)⟩, where U is an atom's own mean square displacement and the last term is summed over all the phonons with their phases.

Polymorph F2's values are those of ordering F2-1 (P1, 26 atoms) alone. It stands for 100% of the weight at 300 K, which is its own and that of any other orderings that weren't calculated and are assigned to it. It is periodic, so disorder among the sites isn't included.

### Polymorph F2

The phonons are the learned potential's, from a supercell of 364 atoms and a mesh of 12×8×8 wave vectors. Distances are those of its static structure, with no thermal expansion.

#### Near contacts

Each row is a set of contacts that symmetry makes equal, in the first shell of its two elements. Two elements are listed if their shortest distance is within 1.25 times the larger of their nearest-neighbour distances. A shell ends at the widest gap in their distances that begins within 1.35 times the shortest. σ² is in Å². The last column is the share of the two atoms' separate motion at 300 K that their moving together removes.

| Pair | Length (Å) | In the primitive cell | σ² at 20 K | σ² at 100 K | σ² at 200 K | σ² at 300 K | σ² at 450 K | σ² at 600 K | Correlation |
| --- | --- | --- | --- | --- | --- | --- | --- | --- | --- |
| K–O | 2.649 | 1 | 0.0060 | 0.0071 | 0.0104 | 0.0144 | 0.0207 | 0.0271 | 63% |
| K–O | 2.687 | 1 | 0.0066 | 0.0083 | 0.0127 | 0.0177 | 0.0257 | 0.0338 | 57% |
| K–O | 2.704 | 1 | 0.0064 | 0.0077 | 0.0115 | 0.0159 | 0.0229 | 0.0301 | 53% |
| K–O | 2.718 | 1 | 0.0068 | 0.0083 | 0.0125 | 0.0174 | 0.0251 | 0.0330 | 54% |
| K–O | 2.722 | 1 | 0.0070 | 0.0087 | 0.0133 | 0.0187 | 0.0271 | 0.0356 | 57% |
| K–O | 2.729 | 1 | 0.0072 | 0.0088 | 0.0133 | 0.0186 | 0.0270 | 0.0355 | 61% |
| K–O | 2.737 | 1 | 0.0070 | 0.0084 | 0.0127 | 0.0176 | 0.0255 | 0.0336 | 57% |
| K–O | 2.739 | 1 | 0.0072 | 0.0089 | 0.0135 | 0.0189 | 0.0274 | 0.0361 | 56% |
| K–O | 2.744 | 1 | 0.0069 | 0.0086 | 0.0132 | 0.0185 | 0.0268 | 0.0353 | 55% |
| K–O | 2.754 | 1 | 0.0076 | 0.0099 | 0.0158 | 0.0223 | 0.0325 | 0.0429 | 55% |
| K–O | 2.754 | 1 | 0.0070 | 0.0087 | 0.0133 | 0.0187 | 0.0270 | 0.0356 | 54% |
| K–O | 2.773 | 1 | 0.0074 | 0.0096 | 0.0150 | 0.0212 | 0.0308 | 0.0406 | 51% |
| K–O | 2.777 | 1 | 0.0072 | 0.0091 | 0.0142 | 0.0199 | 0.0290 | 0.0382 | 46% |
| K–O | 2.792 | 1 | 0.0079 | 0.0103 | 0.0162 | 0.0230 | 0.0335 | 0.0442 | 48% |
| K–O | 2.804 | 1 | 0.0077 | 0.0096 | 0.0147 | 0.0207 | 0.0301 | 0.0397 | 48% |
| K–O | 2.810 | 1 | 0.0085 | 0.0115 | 0.0186 | 0.0266 | 0.0389 | 0.0514 | 55% |
| K–O | 2.841 | 1 | 0.0082 | 0.0116 | 0.0189 | 0.0270 | 0.0396 | 0.0523 | 36% |
| K–O | 2.858 | 1 | 0.0078 | 0.0101 | 0.0160 | 0.0227 | 0.0330 | 0.0436 | 44% |
| K–O | 2.863 | 1 | 0.0091 | 0.0131 | 0.0218 | 0.0313 | 0.0460 | 0.0609 | 39% |
| K–O | 2.863 | 1 | 0.0087 | 0.0122 | 0.0200 | 0.0287 | 0.0421 | 0.0556 | 42% |
| K–O | 2.867 | 1 | 0.0087 | 0.0119 | 0.0193 | 0.0276 | 0.0404 | 0.0535 | 36% |
| K–O | 2.869 | 1 | 0.0085 | 0.0120 | 0.0197 | 0.0282 | 0.0414 | 0.0548 | 33% |
| K–O | 2.903 | 1 | 0.0090 | 0.0126 | 0.0208 | 0.0298 | 0.0437 | 0.0578 | 30% |
| K–O | 2.918 | 1 | 0.0099 | 0.0151 | 0.0257 | 0.0371 | 0.0547 | 0.0724 | 26% |
| K–O | 2.919 | 1 | 0.0096 | 0.0138 | 0.0232 | 0.0334 | 0.0491 | 0.0650 | 32% |
| K–O | 2.929 | 1 | 0.0097 | 0.0145 | 0.0246 | 0.0355 | 0.0523 | 0.0693 | 31% |
| K–O | 2.939 | 1 | 0.0100 | 0.0147 | 0.0249 | 0.0359 | 0.0529 | 0.0701 | 32% |
| K–O | 2.979 | 1 | 0.0100 | 0.0148 | 0.0251 | 0.0363 | 0.0534 | 0.0708 | 20% |
| K–O | 2.992 | 1 | 0.0107 | 0.0168 | 0.0291 | 0.0422 | 0.0623 | 0.0827 | 20% |
| K–O | 3.007 | 1 | 0.0091 | 0.0133 | 0.0221 | 0.0317 | 0.0466 | 0.0617 | 24% |
| K–O | 3.063 | 1 | 0.0102 | 0.0155 | 0.0264 | 0.0382 | 0.0564 | 0.0747 | 15% |
| K–O | 3.264 | 1 | 0.0115 | 0.0215 | 0.0386 | 0.0565 | 0.0838 | 0.1112 | −7% |
| K–O | 3.328 | 1 | 0.0090 | 0.0147 | 0.0253 | 0.0366 | 0.0540 | 0.0716 | 20% |
| K–O | 3.348 | 1 | 0.0095 | 0.0150 | 0.0256 | 0.0371 | 0.0547 | 0.0724 | 16% |
| K–O | 3.360 | 1 | 0.0131 | 0.0256 | 0.0466 | 0.0684 | 0.1017 | 0.1351 | −7% |
| K–O | 3.383 | 1 | 0.0107 | 0.0184 | 0.0323 | 0.0471 | 0.0696 | 0.0924 | −3% |
| K–O | 3.399 | 1 | 0.0141 | 0.0280 | 0.0512 | 0.0755 | 0.1122 | 0.1492 | −9% |
| Ca–O | 2.269 | 1 | 0.0035 | 0.0038 | 0.0048 | 0.0062 | 0.0085 | 0.0109 | 77% |
| Ca–O | 2.277 | 1 | 0.0034 | 0.0037 | 0.0048 | 0.0062 | 0.0085 | 0.0110 | 76% |
| Ca–O | 2.288 | 1 | 0.0034 | 0.0037 | 0.0048 | 0.0063 | 0.0086 | 0.0110 | 74% |
| Ca–O | 2.345 | 1 | 0.0042 | 0.0046 | 0.0061 | 0.0080 | 0.0112 | 0.0145 | 72% |
| Se–O | 1.674 | 1 | 0.0015 | 0.0015 | 0.0016 | 0.0016 | 0.0019 | 0.0022 | 93% |
| Se–O | 1.675 | 1 | 0.0016 | 0.0016 | 0.0016 | 0.0016 | 0.0018 | 0.0021 | 96% |
| Se–O | 1.679 | 1 | 0.0015 | 0.0015 | 0.0016 | 0.0017 | 0.0019 | 0.0022 | 93% |
| Se–O | 1.680 | 1 | 0.0015 | 0.0016 | 0.0016 | 0.0017 | 0.0019 | 0.0022 | 93% |
| Se–O | 1.682 | 1 | 0.0016 | 0.0016 | 0.0016 | 0.0017 | 0.0019 | 0.0022 | 94% |
| Se–O | 1.686 | 1 | 0.0016 | 0.0016 | 0.0016 | 0.0017 | 0.0019 | 0.0022 | 94% |
| Se–O | 1.691 | 1 | 0.0016 | 0.0016 | 0.0017 | 0.0017 | 0.0020 | 0.0023 | 93% |
| Se–O | 1.692 | 1 | 0.0016 | 0.0016 | 0.0017 | 0.0017 | 0.0020 | 0.0023 | 95% |
| Se–O | 1.702 | 1 | 0.0017 | 0.0017 | 0.0018 | 0.0019 | 0.0021 | 0.0025 | 95% |
| Se–O | 1.706 | 1 | 0.0017 | 0.0017 | 0.0018 | 0.0019 | 0.0021 | 0.0025 | 93% |
| Se–O | 1.716 | 1 | 0.0018 | 0.0018 | 0.0018 | 0.0019 | 0.0022 | 0.0027 | 92% |
| Se–O | 1.724 | 1 | 0.0018 | 0.0018 | 0.0019 | 0.0020 | 0.0023 | 0.0028 | 92% |
| Pb–O | 2.330 | 1 | 0.0033 | 0.0040 | 0.0057 | 0.0077 | 0.0108 | 0.0141 | 75% |
| Pb–O | 2.345 | 1 | 0.0037 | 0.0042 | 0.0058 | 0.0077 | 0.0108 | 0.0141 | 79% |
| Pb–O | 2.349 | 1 | 0.0035 | 0.0042 | 0.0058 | 0.0078 | 0.0111 | 0.0144 | 72% |
| Pb–O | 2.632 | 1 | 0.0059 | 0.0094 | 0.0159 | 0.0228 | 0.0336 | 0.0444 | 32% |
| K–F | 2.584 | 1 | 0.0054 | 0.0063 | 0.0089 | 0.0122 | 0.0174 | 0.0228 | 48% |
| K–F | 2.591 | 1 | 0.0055 | 0.0066 | 0.0095 | 0.0131 | 0.0188 | 0.0247 | 46% |
| K–F | 2.693 | 1 | 0.0083 | 0.0106 | 0.0170 | 0.0242 | 0.0355 | 0.0469 | 44% |
| K–F | 2.701 | 1 | 0.0082 | 0.0106 | 0.0169 | 0.0242 | 0.0354 | 0.0467 | 47% |
| K–F | 2.732 | 1 | 0.0085 | 0.0111 | 0.0180 | 0.0257 | 0.0377 | 0.0498 | 43% |
| K–F | 2.738 | 1 | 0.0085 | 0.0111 | 0.0180 | 0.0257 | 0.0377 | 0.0498 | 41% |
| K–F | 2.789 | 1 | 0.0091 | 0.0126 | 0.0209 | 0.0301 | 0.0443 | 0.0587 | 31% |
| K–F | 2.802 | 1 | 0.0094 | 0.0133 | 0.0223 | 0.0322 | 0.0474 | 0.0628 | 27% |
| K–F | 3.004 | 1 | 0.0113 | 0.0185 | 0.0326 | 0.0476 | 0.0706 | 0.0937 | 7% |
| Ca–F | 2.229 | 1 | 0.0037 | 0.0039 | 0.0046 | 0.0058 | 0.0079 | 0.0101 | 71% |
| Ca–F | 2.241 | 1 | 0.0038 | 0.0040 | 0.0048 | 0.0060 | 0.0082 | 0.0106 | 70% |

Where a shell is narrow, a measurement sees its thermal σ² and the static variance of its lengths added together. By kind, and split at any gap of over 0.2 Å, these are:

| Pair | Contacts in the primitive cell | Mean length (Å) | Static variance (Å²) | Thermal σ² at 20 K (Å²) | At 300 K | Range of lengths (Å) | Range of σ² at 300 K |
| --- | --- | --- | --- | --- | --- | --- | --- |
| K–O from 2.65 Å | 31 | 2.829 | 0.0107 | 0.0082 | 0.0257 | 2.649 to 3.063 | 0.0144 to 0.0422 |
| K–O from 3.26 Å | 6 | 3.347 | 0.0019 | 0.0113 | 0.0535 | 3.264 to 3.399 | 0.0366 to 0.0755 |
| Ca–O | 4 | 2.295 | 0.0009 | 0.0036 | 0.0067 | 2.269 to 2.345 | 0.0062 to 0.0080 |
| Se–O | 12 | 1.692 | 0.0002 | 0.0016 | 0.0018 | 1.674 to 1.724 | 0.0016 to 0.0020 |
| Pb–O from 2.33 Å | 3 | 2.341 | 0.0001 | 0.0035 | 0.0077 | 2.330 to 2.349 | 0.0077 to 0.0078 |
| Pb–O from 2.63 Å | 1 | 2.632 | 0.0000 | 0.0059 | 0.0228 | 2.632 to 2.632 | 0.0228 to 0.0228 |
| K–F from 2.58 Å | 8 | 2.704 | 0.0058 | 0.0079 | 0.0234 | 2.584 to 2.802 | 0.0122 to 0.0322 |
| K–F from 3.00 Å | 1 | 3.004 | 0.0000 | 0.0113 | 0.0476 | 3.004 to 3.004 | 0.0476 to 0.0476 |
| Ca–F | 2 | 2.235 | 0.0000 | 0.0038 | 0.0059 | 2.229 to 2.241 | 0.0058 to 0.0060 |

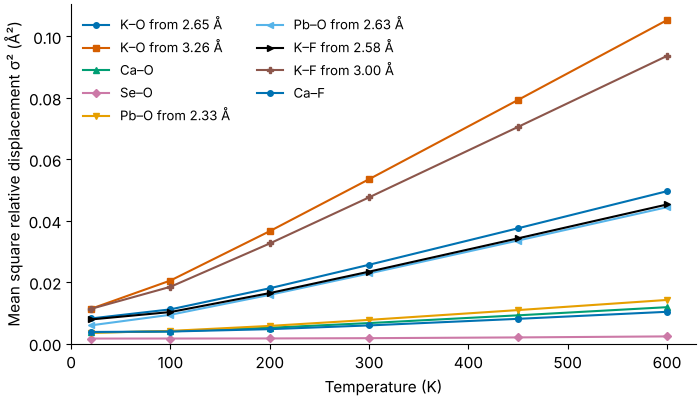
The mean σ² of each kind of near contact in F2. A stiff bond has a small value that rises slowly.

#### Pair distribution

Every pair within 13.5 Å adds a Gaussian of variance σ² at its distance. With ρᵢⱼ(r) the pairs of two elements per Å and per atom, each counted from both of its atoms, ρ the atoms per Å³ and w an element's weight, G(r) = Σ wᵢ·wⱼ·ρᵢⱼ(r)/(⟨w⟩²·r) − 4πr·ρ. Here ρ = 1/17.055. For X-rays w is taken as the atomic number, and for neutrons it is the natural element's scattering length in pymatgen's table. At 300 K, in 1/Å²:

| r (Å) | X-rays | neutrons |
| --- | --- | --- |
| 1.20 | −0.88 | −0.88 |
| 1.30 | −0.96 | −0.96 |
| 1.40 | −1.03 | −1.03 |
| 1.50 | −1.10 | −1.10 |
| 1.60 | −0.68 | −0.35 |
| 1.70 | 2.75 | 5.41 |
| 1.80 | −1.09 | −0.93 |
| 1.90 | −1.40 | −1.40 |
| 2.00 | −1.47 | −1.47 |
| 2.10 | −1.45 | −1.42 |
| 2.20 | −0.98 | −0.83 |
| 2.30 | −0.39 | −0.27 |
| 2.40 | −0.74 | −0.73 |
| 2.50 | −1.07 | −0.59 |
| 2.60 | −0.61 | 1.01 |
| 2.70 | −0.45 | 0.87 |
| 2.80 | −0.63 | 0.02 |
| 2.90 | −0.80 | −0.12 |
| 3.00 | −0.92 | −0.06 |
| 3.10 | −0.96 | 0.04 |
| 3.20 | −0.80 | 0.02 |
| 3.30 | −0.25 | −0.08 |
| 3.40 | 0.44 | −0.11 |
| 3.50 | 1.60 | 0.13 |
| 3.60 | 3.29 | 0.55 |
| 3.70 | 4.51 | 0.83 |
| 3.80 | 4.39 | 0.79 |
| 3.90 | 2.97 | 0.40 |
| 4.00 | 1.11 | −0.16 |
| 4.10 | −0.20 | −0.53 |
| 4.20 | −0.81 | −0.61 |
| 4.30 | −1.06 | −0.52 |
| 4.40 | −1.11 | −0.29 |
| 4.50 | −1.12 | −0.06 |
| 4.60 | −1.17 | −0.02 |
| 4.70 | −1.12 | −0.06 |
| 4.80 | −1.01 | −0.03 |
| 4.90 | −1.10 | −0.04 |
| 5.00 | −1.26 | −0.07 |
| 5.10 | −1.23 | 0.05 |
| 5.20 | −1.11 | 0.16 |
| 5.30 | −0.87 | 0.18 |
| 5.40 | −0.36 | 0.24 |
| 5.50 | −0.06 | 0.20 |
| 5.60 | −0.42 | −0.09 |
| 5.70 | −0.96 | −0.40 |
| 5.80 | −1.03 | −0.40 |
| 5.90 | −0.58 | −0.06 |
| 6.00 | 0.03 | 0.44 |
| 6.10 | 0.52 | 0.80 |
| 6.20 | 0.87 | 0.84 |
| 6.30 | 1.22 | 0.63 |
| 6.40 | 1.88 | 0.49 |
| 6.50 | 2.65 | 0.42 |
| 6.60 | 2.83 | 0.17 |
| 6.70 | 2.09 | −0.28 |
| 6.80 | 0.74 | −0.77 |
| 6.90 | −0.67 | −1.12 |
| 7.00 | −1.55 | −1.19 |
| 7.10 | −1.72 | −1.00 |
| 7.20 | −1.39 | −0.71 |
| 7.30 | −0.82 | −0.29 |
| 7.40 | −0.19 | 0.24 |
| 7.50 | 0.33 | 0.72 |
| 7.60 | 0.66 | 1.00 |
| 7.70 | 0.73 | 0.97 |
| 7.80 | 0.49 | 0.64 |
| 7.90 | −0.11 | 0.12 |
| 8.00 | −0.96 | −0.41 |

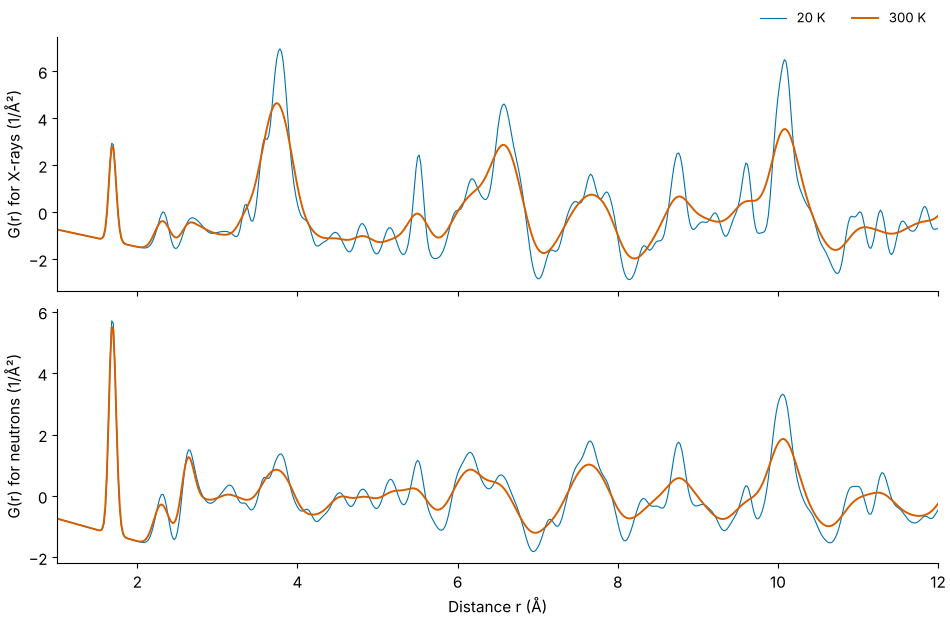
The reduced pair distribution function of F2 at 20 and 300 K, weighted for X-rays and for neutrons. The peaks' widths come from harmonic vibration alone, with no instrument's blur.

#### Kinetic energies and isotopes

An atom's kinetic energy K is half of its share of every mode's energy, and its mean force constant is its mass times its mean square angular frequency. K exceeds the classical 3kT/2 by an amount that, when hot, goes as the force constant over the mass, so among one element's sites the stiffest draws the heavy isotopes most. Modes too soft to count elsewhere are given their classical energy here. For a nominal isotope one unit heavier than the element's mean mass m, whether or not it has one, ln β = (K/kT − 3/2)/(m + 1), to first order in the mass. For the first site below at 300 K that is (53.193/25.852 − 1.5)/(16.00 + 1) = 32.80×10⁻³. Between two phases at equilibrium the difference of their 1000 ln β is the vibrational part of the fractionation, per thousand. In the heaviest elements the nucleus's size matters more.

| Element | Atoms | Nearest neighbour (Å) | K at 20 K (meV) | K at 300 K | K at 600 K | Force constant (N/m) | 1000 ln β at 300 K | At 600 K |
| --- | --- | --- | --- | --- | --- | --- | --- | --- |
| O | 1 | 1.692 | 36.678 | 53.193 | 85.614 | 214 | 32.80 | 9.17 |
| O | 1 | 1.691 | 35.872 | 52.804 | 85.407 | 208 | 31.92 | 8.93 |
| O | 1 | 1.686 | 36.654 | 53.300 | 85.707 | 217 | 33.05 | 9.27 |
| O | 1 | 1.682 | 38.457 | 54.348 | 86.348 | 234 | 35.43 | 10.00 |
| O | 1 | 1.716 | 38.033 | 53.267 | 85.560 | 211 | 32.97 | 9.11 |
| O | 1 | 1.675 | 37.497 | 53.969 | 86.127 | 228 | 34.57 | 9.75 |
| O | 1 | 1.674 | 39.197 | 55.170 | 86.903 | 250 | 37.30 | 10.64 |
| O | 1 | 1.724 | 37.548 | 52.725 | 85.209 | 201 | 31.74 | 8.71 |
| O | 1 | 1.706 | 36.529 | 53.017 | 85.479 | 210 | 32.40 | 9.01 |
| O | 1 | 1.680 | 37.819 | 54.374 | 86.428 | 237 | 35.49 | 10.09 |
| O | 1 | 1.679 | 37.827 | 54.632 | 86.598 | 242 | 36.08 | 10.29 |
| O | 1 | 1.702 | 35.817 | 52.451 | 85.147 | 201 | 31.11 | 8.64 |
| F | 1 | 2.241 | 19.602 | 42.557 | 79.493 | 59 | 7.31 | 1.87 |
| F | 1 | 2.229 | 19.603 | 42.595 | 79.515 | 60 | 7.38 | 1.89 |
| K | 1 | 2.584 | 12.980 | 40.387 | 78.369 | 51 | 1.55 | 0.39 |
| K | 1 | 2.732 | 11.687 | 40.076 | 78.211 | 41 | 1.25 | 0.32 |
| K | 1 | 2.704 | 12.617 | 40.275 | 78.312 | 47 | 1.44 | 0.36 |
| K | 1 | 2.693 | 12.183 | 40.173 | 78.260 | 44 | 1.35 | 0.34 |
| K | 1 | 2.649 | 12.508 | 40.248 | 78.298 | 46 | 1.42 | 0.36 |
| K | 1 | 2.722 | 11.184 | 39.944 | 78.144 | 37 | 1.12 | 0.28 |
| Ca | 1 | 2.229 | 23.271 | 43.924 | 80.205 | 170 | 4.85 | 1.25 |
| Se | 1 | 1.675 | 23.579 | 47.168 | 82.253 | 616 | 4.06 | 1.14 |
| Se | 1 | 1.674 | 24.991 | 47.143 | 82.214 | 609 | 4.05 | 1.13 |
| Se | 1 | 1.691 | 23.156 | 47.018 | 82.158 | 602 | 3.99 | 1.11 |
| Se | 1 | 1.679 | 24.639 | 47.157 | 82.231 | 612 | 4.05 | 1.13 |
| Pb | 1 | 2.330 | 7.529 | 39.493 | 77.920 | 120 | 0.13 | 0.03 |

### Limits

As a test, six supercells were drawn from the harmonic phonons' own distribution of displacements, with zero-point motion. This is the rms force that the harmonic constants miss in them, as a share of the whole, at the first of 100, 300 and 600 K where it passes 40%. A large share need not shift an element's mean frequency much.

| T (K) | All atoms of F2 | O | F | K | Ca | Se | Pb |
| --- | --- | --- | --- | --- | --- | --- | --- |
| 300 | 33% | 35% | 36% | 42% | 26% | 31% | 35% |
| 600 | 45% | 48% | 52% | 54% | 40% | 39% | 46% |

The motion is harmonic, so the peaks are symmetric. These values have no error bar of their own. With the force constants interpolated between the supercell's own wave vectors, F2 has imaginary modes down to 0.21i THz, which are left out of any sum that meets them. At q = (0, −1/6, 0) in the conventional cell's reciprocal axes, interpolation gives 0.21i THz, and a supercell that holds that wave vector gives 0.43 THz. So that mode is an artefact of the interpolation. In F2 45% of the rms force at 600 K isn't harmonic, so its values at that temperature and above are rough. For K in F2 42% of the rms force isn't harmonic at 300 K, so that element's motion is rough from there. No separate long-range electric term is added to the phonons, so the splitting of longitudinal from transverse optical modes is missing at Γ and rough near it. The K–O shell has no clear end, as the next distance after 3.399 Å is 3.654 Å.

Further known sources of error: the form of the fit or interpolation.

## Carrier masses of K6CaPbSe4O12F2 (F2)

The bands are VASP's, in r²SCAN, with a Hubbard U where the polymorph has one.

The values are those of state F2-1, which stands for the polymorph.

### The bands

The cell, in Å, is the one relaxed in r²SCAN+rVV10, with 26 atoms. Tensors below are in its Cartesian frame, directions in square brackets are the nearest short multiples of its vectors, within 8°, and k-points are fractions of its reciprocal vectors.

```
    5.5237    -0.0091    -0.0030
   -0.4108     9.5989    -0.0229
   -2.5835    -4.7783     8.3292
```

The density was found in r²SCAN without spin–orbit coupling, in VASP, with plane waves to 500 eV on a 5×3×3 mesh. rVV10, which serves the forces, is left out.

VASP printed these iterations, with the energy, its change and the residuals:

```
       N       E                     dE             d eps       ncg     rms          rms(c)
DAV:   1    -0.301709297048E+03   -0.30171E+03   -0.40912E+00  7520   0.140E+01    0.204E+00
DAV:   2    -0.301672294385E+03    0.37003E-01   -0.38344E-01  9100   0.467E+00    0.134E+00
DAV:   3    -0.301668686257E+03    0.36081E-02   -0.76068E-02  9570   0.133E+00    0.820E-01
DAV:   4    -0.301669134720E+03   -0.44846E-03   -0.12631E-02  9300   0.813E-01    0.366E-01
DAV:   5    -0.301668163388E+03    0.97133E-03   -0.41108E-03  9300   0.385E-01    0.151E-01
DAV:   6    -0.301668486302E+03   -0.32291E-03   -0.25796E-03  9410   0.272E-01    0.114E-01
DAV:   7    -0.301668420571E+03    0.65731E-04   -0.32764E-04  7060   0.133E-01    0.613E-02
DAV:   8    -0.301668378797E+03    0.41774E-04   -0.33449E-04  7590   0.889E-02    0.911E-03
DAV:   9    -0.301668355046E+03    0.23751E-04   -0.19790E-05  4140   0.421E-02    0.497E-03
DAV:  10    -0.301668349466E+03    0.55806E-05   -0.82091E-06  4140   0.246E-02    0.246E-03
DAV:  11    -0.301668349322E+03    0.14340E-06   -0.42708E-06  4120   0.185E-02
   1 F= -.30166835E+03 E0= -.30166835E+03  d E =-.349291E-97
```

Transport needs the bands' slopes within a few kT of each edge, which a uniform mesh smooths over where a valley is narrow. So the levels were found on an 8×6×6 mesh, and its spacing was then halved, up to three times, wherever a band bends sharply near an edge. That gave 232 distinct k-points, 148 of them on the uniform mesh. 12 valence and 6 conduction bands come within 1.2 eV of the edges, and BoltzTraP2 fitted each by a Fourier series that reaches 92 Å in real space. The density, the levels and the fit took 447 s on 60 CPUs (AMD EPYC).

These are the levels in eV that VASP returned at the 160 k-points that come nearest to either edge, with the nearest first. V1 is the highest valence level and C1 the lowest conduction level.

| k | V3 | V2 | V1 | C1 | C2 | C3 |
| --- | --- | --- | --- | --- | --- | --- |
| (0.5, 0, 0.5) | 1.6054 | 1.7822 | 1.9071 | 6.2632 | 6.6147 | 6.8360 |
| (0.5, 0, 0) | 1.6059 | 1.7470 | 1.9259 | 6.2682 | 6.6469 | 6.9188 |
| (0.5, 0, 0.417) | 1.6052 | 1.7801 | 1.9083 | 6.2637 | 6.6153 | 6.8374 |
| (0.5, 0.083, 0) | 1.6067 | 1.7464 | 1.9247 | 6.2759 | 6.6518 | 6.9103 |
| (0.5, 0, 0.083) | 1.6054 | 1.7499 | 1.9246 | 6.2680 | 6.6433 | 6.9053 |
| (0.5, 0, 0.333) | 1.6048 | 1.7744 | 1.9117 | 6.2650 | 6.6182 | 6.8433 |
| (0.438, 0.083, 0.167) | 1.6056 | 1.7431 | 1.9238 | 6.2889 | 6.6639 | 6.8752 |
| (0.5, 0.083, 0.083) | 1.6045 | 1.7513 | 1.9235 | 6.2757 | 6.6440 | 6.8831 |
| (0.5, 0.083, −0.083) | 1.6086 | 1.7469 | 1.9234 | 6.2755 | 6.6530 | 6.9208 |
| (0.438, 0, 0.167) | 1.6051 | 1.7441 | 1.9229 | 6.2890 | 6.6579 | 6.8987 |
| (0.5, 0, 0.25) | 1.6044 | 1.7661 | 1.9164 | 6.2664 | 6.6248 | 6.8567 |
| (0.438, 0, 0.083) | 1.6044 | 1.7434 | 1.9225 | 6.2881 | 6.6658 | 6.9224 |
| (0.5, 0, 0.167) | 1.6046 | 1.7571 | 1.9212 | 6.2674 | 6.6345 | 6.8790 |
| (0.5, 0.167, 0) | 1.6089 | 1.7450 | 1.9216 | 6.2961 | 6.6650 | 6.8918 |
| (0.438, 0.167, 0.167) | 1.6085 | 1.7419 | 1.9216 | 6.2999 | 6.6814 | 6.8611 |
| (0.438, 0.083, 0) | 1.6067 | 1.7419 | 1.9212 | 6.2887 | 6.6800 | 6.9256 |
| (0.438, 0, 0.25) | 1.6059 | 1.7490 | 1.9209 | 6.2893 | 6.6476 | 6.8725 |
| (0.438, 0.083, 0.25) | 1.6059 | 1.7502 | 1.9208 | 6.2872 | 6.6543 | 6.8543 |
| (0.5, 0.167, 0.083) | 1.6060 | 1.7513 | 1.9204 | 6.2950 | 6.6539 | 6.8657 |
| (0.5, 0.083, 0.167) | 1.6032 | 1.7594 | 1.9201 | 6.2748 | 6.6336 | 6.8580 |
| (0.5, 0.083, −0.167) | 1.6093 | 1.7527 | 1.9199 | 6.2748 | 6.6474 | 6.9060 |
| (0.438, 0, 0) | 1.6034 | 1.7478 | 1.9194 | 6.2871 | 6.6674 | 6.9238 |
| (0.5, 0.083, 0.5) | 1.6075 | 1.7800 | 1.9060 | 6.2701 | 6.6231 | 6.8438 |
| (0.5, 0.083, 0.417) | 1.6061 | 1.7795 | 1.9075 | 6.2702 | 6.6223 | 6.8377 |
| (0.438, −0.083, 0.083) | 1.6049 | 1.7458 | 1.9183 | 6.3009 | 6.6700 | 6.9287 |
| (0.5, 0.083, −0.417) | 1.6087 | 1.7767 | 1.9071 | 6.2710 | 6.6251 | 6.8523 |
| (0.5, 0.083, 0.333) | 1.6046 | 1.7752 | 1.9109 | 6.2713 | 6.6225 | 6.8361 |
| (0.438, −0.083, 0.25) | 1.6091 | 1.7471 | 1.9176 | 6.3036 | 6.6570 | 6.9004 |
| (0.438, 0.167, 0.25) | 1.6082 | 1.7505 | 1.9174 | 6.2961 | 6.6753 | 6.8489 |
| (0.5, 0.167, 0.167) | 1.6050 | 1.7593 | 1.9171 | 6.2930 | 6.6447 | 6.8482 |
| (0.438, 0.25, 0.167) | 1.6113 | 1.7410 | 1.9171 | 6.3173 | 6.7060 | 6.8589 |
| (0.375, 0.167, 0.167) | 1.6087 | 1.7210 | 1.9170 | 6.3490 | 6.7496 | 6.9075 |
| (0.438, 0, 0.333) | 1.6066 | 1.7566 | 1.9170 | 6.2888 | 6.6395 | 6.8540 |
| (0.5, 0.083, −0.333) | 1.6092 | 1.7701 | 1.9103 | 6.2724 | 6.6300 | 6.8646 |
| (0.5, 0.167, −0.167) | 1.6154 | 1.7467 | 1.9167 | 6.2957 | 6.6700 | 6.9269 |
| (0.5, 0.25, 0.083) | 1.6087 | 1.7499 | 1.9166 | 6.3186 | 6.6705 | 6.8581 |
| (0.5, 0.083, 0.25) | 1.6034 | 1.7680 | 1.9155 | 6.2731 | 6.6258 | 6.8421 |
| (0.438, 0.083, 0.333) | 1.6062 | 1.7592 | 1.9156 | 6.2850 | 6.6490 | 6.8437 |
| (0.5, 0.083, −0.25) | 1.6094 | 1.7614 | 1.9151 | 6.2737 | 6.6382 | 6.8831 |
| (0.438, −0.083, 0.333) | 1.6104 | 1.7526 | 1.9148 | 6.3046 | 6.6478 | 6.8776 |
| (0.375, 0, 0.333) | 1.6050 | 1.7345 | 1.9143 | 6.3554 | 6.6894 | 6.8897 |
| (0.438, 0, −0.083) | 1.6020 | 1.7566 | 1.9143 | 6.2865 | 6.6620 | 6.9032 |
| (0.5, 0.333, 0) | 1.6130 | 1.7420 | 1.9140 | 6.3426 | 6.6991 | 6.8673 |
| (0.375, 0, 0.167) | 1.6004 | 1.7329 | 1.9137 | 6.3507 | 6.7076 | 6.9406 |
| (0.5, 0.25, 0.167) | 1.6082 | 1.7567 | 1.9135 | 6.3158 | 6.6658 | 6.8493 |
| (0.5, 0.167, 0.25) | 1.6058 | 1.7667 | 1.9128 | 6.2906 | 6.6413 | 6.8405 |
| (0.438, 0, 0.417) | 1.6065 | 1.7654 | 1.9119 | 6.2879 | 6.6356 | 6.8444 |
| (0.5, 0.167, −0.25) | 1.6168 | 1.7544 | 1.9116 | 6.2946 | 6.6628 | 6.9145 |
| (0.438, −0.083, −0.083) | 1.5998 | 1.7603 | 1.9115 | 6.3009 | 6.6580 | 6.8832 |
| (0.438, −0.083, 0.417) | 1.6104 | 1.7598 | 1.9112 | 6.3050 | 6.6417 | 6.8613 |
| (0.438, 0.167, 0.333) | 1.6083 | 1.7602 | 1.9111 | 6.2930 | 6.6741 | 6.8470 |
| (0.5, 0.5, 0) | 1.6128 | 1.7412 | 1.9105 | 6.3598 | 6.7146 | 6.8693 |
| (0.5, 0.333, 0.167) | 1.6116 | 1.7516 | 1.9101 | 6.3375 | 6.6931 | 6.8570 |
| (0.375, 0.167, 0.333) | 1.6087 | 1.7369 | 1.9095 | 6.3435 | 6.7376 | 6.8772 |
| (0.5, 0.25, 0.25) | 1.6099 | 1.7619 | 1.9094 | 6.3137 | 6.6687 | 6.8489 |
| (0.438, 0.083, 0.417) | 1.6062 | 1.7688 | 1.9092 | 6.2834 | 6.6476 | 6.8425 |
| (0.438, −0.167, 0.333) | 1.6165 | 1.7479 | 1.9091 | 6.3294 | 6.6720 | 6.9103 |
| (0.438, 0.083, −0.167) | 1.6062 | 1.7609 | 1.9087 | 6.2862 | 6.6710 | 6.9047 |
| (0.5, 0.333, −0.167) | 1.6239 | 1.7356 | 1.9086 | 6.3483 | 6.7263 | 6.9076 |
| (0.375, 0.167, 0) | 1.6072 | 1.7282 | 1.9085 | 6.3515 | 6.7658 | 6.9575 |
| (0.5, 0.167, 0.333) | 1.6079 | 1.7721 | 1.9084 | 6.2889 | 6.6425 | 6.8424 |
| (0.438, −0.167, −0.083) | 1.6008 | 1.7600 | 1.9084 | 6.3249 | 6.6673 | 6.8713 |
| (0.438, 0, −0.167) | 1.6010 | 1.7672 | 1.9083 | 6.2865 | 6.6526 | 6.8786 |
| (0.438, −0.083, 0.5) | 1.6089 | 1.7673 | 1.9074 | 6.3049 | 6.6394 | 6.8508 |
| (0.375, 0.333, 0) | 1.6191 | 1.7073 | 1.9072 | 6.3921 | 6.8346 | 6.9276 |
| (0.375, 0.333, 0.167) | 1.6138 | 1.7178 | 1.9071 | 6.3757 | 6.8178 | 6.9074 |
| (0.438, −0.083, −0.167) | 1.5992 | 1.7691 | 1.9071 | 6.3021 | 6.6481 | 6.8616 |
| (0.438, −0.167, 0.417) | 1.6173 | 1.7527 | 1.9068 | 6.3310 | 6.6645 | 6.8908 |
| (0.5, 0.167, −0.333) | 1.6169 | 1.7630 | 1.9066 | 6.2930 | 6.6544 | 6.8962 |
| (0.438, 0, 0.5) | 1.6054 | 1.7738 | 1.9065 | 6.2873 | 6.6348 | 6.8415 |
| (0.438, 0.083, 0.5) | 1.6059 | 1.7769 | 1.9029 | 6.2828 | 6.6480 | 6.8478 |
| (0.438, −0.25, −0.083) | 1.6041 | 1.7555 | 1.9061 | 6.3499 | 6.6882 | 6.8690 |
| (0.5, 0.5, 0.167) | 1.6196 | 1.7385 | 1.9060 | 6.3640 | 6.7409 | 6.8738 |
| (0.438, 0.083, −0.417) | 1.6056 | 1.7811 | 1.8985 | 6.2833 | 6.6496 | 6.8565 |
| (0.438, −0.167, −0.167) | 1.6013 | 1.7661 | 1.9056 | 6.3269 | 6.6590 | 6.8565 |
| (0.438, 0.083, −0.333) | 1.6056 | 1.7796 | 1.8981 | 6.2841 | 6.6539 | 6.8680 |
| (0.438, −0.167, 0.5) | 1.6158 | 1.7582 | 1.9050 | 6.3317 | 6.6608 | 6.8743 |
| (0.5, 0.167, 0.417) | 1.6105 | 1.7745 | 1.9048 | 6.2885 | 6.6444 | 6.8521 |
| (0.5, 0.25, 0.333) | 1.6134 | 1.7650 | 1.9048 | 6.3134 | 6.6739 | 6.8585 |
| (0.438, 0.25, 0.333) | 1.6115 | 1.7589 | 1.9047 | 6.3103 | 6.7094 | 6.8604 |
| (0.438, −0.083, −0.417) | 1.6061 | 1.7736 | 1.9042 | 6.3046 | 6.6388 | 6.8446 |
| (0.438, 0.083, −0.25) | 1.6058 | 1.7721 | 1.9020 | 6.2851 | 6.6615 | 6.8839 |
| (0.438, 0.167, 0.417) | 1.6089 | 1.7693 | 1.9038 | 6.2918 | 6.6747 | 6.8546 |
| (0.438, −0.083, −0.25) | 1.6004 | 1.7752 | 1.9038 | 6.3033 | 6.6415 | 6.8483 |
| (0.438, −0.167, −0.25) | 1.6039 | 1.7689 | 1.9037 | 6.3289 | 6.6566 | 6.8498 |
| (0.375, 0, 0.5) | 1.6045 | 1.7534 | 1.9036 | 6.3567 | 6.6849 | 6.8622 |
| (0.438, −0.167, −0.417) | 1.6123 | 1.7638 | 1.9036 | 6.3314 | 6.6594 | 6.8606 |
| (0.5, 0.167, −0.417) | 1.6159 | 1.7699 | 1.9035 | 6.2911 | 6.6486 | 6.8801 |
| (0.438, 0, −0.25) | 1.6010 | 1.7762 | 1.9033 | 6.2868 | 6.6437 | 6.8598 |
| (0.438, −0.25, −0.25) | 1.6100 | 1.7578 | 1.9032 | 6.3565 | 6.6867 | 6.8607 |
| (0.438, −0.167, −0.333) | 1.6079 | 1.7679 | 1.9031 | 6.3305 | 6.6578 | 6.8515 |
| (0.5, 0.167, 0.5) | 1.6135 | 1.7739 | 1.9029 | 6.2894 | 6.6459 | 6.8657 |
| (0.438, −0.083, −0.333) | 1.6030 | 1.7767 | 1.9028 | 6.3041 | 6.6390 | 6.8431 |
| (0.438, 0, −0.417) | 1.6037 | 1.7796 | 1.9024 | 6.2871 | 6.6355 | 6.8429 |
| (0.438, 0, −0.333) | 1.6021 | 1.7807 | 1.9011 | 6.2870 | 6.6380 | 6.8485 |
| (0.375, 0, 0) | 1.5977 | 1.7495 | 1.9019 | 6.3465 | 6.7144 | 6.9358 |
| (0.375, −0.167, 0.333) | 1.6095 | 1.7338 | 1.9014 | 6.4016 | 6.7236 | 6.9439 |
| (0.5, 0.25, −0.333) | 1.6254 | 1.7541 | 1.9013 | 6.3218 | 6.6862 | 6.9310 |
| (0.5, 0.333, 0.333) | 1.6204 | 1.7551 | 1.9006 | 6.3395 | 6.7100 | 6.8795 |
| (0.5, 0.25, 0.417) | 1.6178 | 1.7659 | 1.9006 | 6.3147 | 6.6765 | 6.8766 |
| (0.438, −0.25, −0.417) | 1.6207 | 1.7516 | 1.9003 | 6.3610 | 6.6929 | 6.8871 |
| (0.375, −0.167, 0.5) | 1.6133 | 1.7373 | 1.9001 | 6.4119 | 6.7115 | 6.8999 |
| (0.375, 0.5, 0) | 1.6139 | 1.7131 | 1.8999 | 6.4190 | 6.8467 | 6.9275 |
| (0.438, 0.167, −0.25) | 1.6134 | 1.7636 | 1.8999 | 6.2996 | 6.6903 | 6.9153 |
| (0.438, −0.25, 0.417) | 1.6248 | 1.7459 | 1.8995 | 6.3594 | 6.6991 | 6.9276 |
| (0.375, −0.167, 0.167) | 1.6021 | 1.7417 | 1.8980 | 6.3894 | 6.7391 | 6.9518 |
| (0.5, 0.25, −0.417) | 1.6248 | 1.7608 | 1.8980 | 6.3198 | 6.6799 | 6.9156 |
| (0.5, 0.25, 0.5) | 1.6220 | 1.7647 | 1.8979 | 6.3172 | 6.6773 | 6.8972 |
| (0.438, 0.167, 0.5) | 1.6101 | 1.7760 | 1.8970 | 6.2926 | 6.6752 | 6.8681 |
| (0.5, 0.333, −0.333) | 1.6321 | 1.7454 | 1.8962 | 6.3501 | 6.7193 | 6.9568 |
| (0.375, −0.167, −0.333) | 1.6071 | 1.7515 | 1.8952 | 6.4113 | 6.7138 | 6.8688 |
| (0.438, 0.167, −0.417) | 1.6115 | 1.7780 | 1.8931 | 6.2947 | 6.6769 | 6.8829 |
| (0.375, −0.333, −0.167) | 1.6113 | 1.7300 | 1.8942 | 6.4406 | 6.8055 | 6.8928 |
| (0.438, 0.167, −0.333) | 1.6128 | 1.7737 | 1.8942 | 6.2971 | 6.6819 | 6.8983 |
| (0.375, 0.5, −0.167) | 1.6253 | 1.7063 | 1.8939 | 6.4432 | 6.8774 | 6.9189 |
| (0.5, 0.5, 0.333) | 1.6338 | 1.7391 | 1.8937 | 6.3724 | 6.7551 | 6.9319 |
| (0.375, −0.167, 0) | 1.5971 | 1.7549 | 1.8924 | 6.3882 | 6.7312 | 6.9068 |
| (0.25, 0.167, 0.333) | 1.5978 | 1.6936 | 1.8921 | 6.5599 | 6.8552 | 6.9972 |
| (0.5, 0.333, 0.5) | 1.6309 | 1.7547 | 1.8920 | 6.3463 | 6.7101 | 6.9341 |
| (0.375, −0.333, 0) | 1.6034 | 1.7381 | 1.8919 | 6.4193 | 6.8070 | 6.9087 |
| (0.375, 0.333, 0.333) | 1.6119 | 1.7401 | 1.8916 | 6.3722 | 6.8242 | 6.9037 |
| (0.375, 0.5, 0.167) | 1.6088 | 1.7278 | 1.8916 | 6.4040 | 6.8661 | 6.9206 |
| (0.25, 0, 0.333) | 1.5858 | 1.7048 | 1.8908 | 6.5964 | 6.7860 | 6.9866 |
| (0.375, 0.333, −0.167) | 1.6204 | 1.7237 | 1.8907 | 6.4008 | 6.8364 | 6.9736 |
| (0.375, −0.167, −0.167) | 1.5987 | 1.7610 | 1.8907 | 6.3997 | 6.7172 | 6.8727 |
| (0.375, 0.167, 0.5) | 1.6074 | 1.7628 | 1.8906 | 6.3440 | 6.7364 | 6.8849 |
| (0.438, 0.25, −0.333) | 1.6210 | 1.7636 | 1.8902 | 6.3230 | 6.7154 | 6.9333 |
| (0.438, 0.25, 0.5) | 1.6167 | 1.7710 | 1.8899 | 6.3146 | 6.7094 | 6.8980 |
| (0.375, −0.333, −0.333) | 1.6229 | 1.7230 | 1.8896 | 6.4566 | 6.8047 | 6.9203 |
| (0.375, 0, −0.333) | 1.5997 | 1.7734 | 1.8893 | 6.3548 | 6.6897 | 6.8634 |
| (0.375, 0.167, −0.167) | 1.6072 | 1.7556 | 1.8884 | 6.3494 | 6.7575 | 6.9480 |
| (0.25, 0, 0.5) | 1.5905 | 1.7107 | 1.8883 | 6.5995 | 6.7844 | 6.9365 |
| (0.375, 0, −0.167) | 1.5971 | 1.7713 | 1.8881 | 6.3491 | 6.7016 | 6.8895 |
| (0.25, 0.167, 0.167) | 1.5915 | 1.6968 | 1.8876 | 6.5656 | 6.8587 | 7.0576 |
| (0.375, −0.333, 0.167) | 1.6061 | 1.7398 | 1.8856 | 6.4159 | 6.8327 | 6.9288 |
| (0.5, 0.5, 0.5) | 1.6399 | 1.7443 | 1.8851 | 6.3767 | 6.7454 | 6.9925 |
| (0.25, 0.333, 0.167) | 1.6051 | 1.6777 | 1.8818 | 6.5710 | 6.9565 | 7.0827 |
| (0.375, −0.333, 0.5) | 1.6230 | 1.7292 | 1.8818 | 6.4526 | 6.7973 | 6.9808 |
| (0.375, −0.333, 0.333) | 1.6148 | 1.7374 | 1.8803 | 6.4329 | 6.8205 | 6.9784 |
| (0.25, 0.167, 0.5) | 1.6002 | 1.7166 | 1.8768 | 6.5603 | 6.8498 | 6.9745 |
| (0.25, 0, 0.167) | 1.5839 | 1.7230 | 1.8766 | 6.5868 | 6.7916 | 7.0062 |
| (0.375, 0.167, −0.333) | 1.6076 | 1.7756 | 1.8764 | 6.3473 | 6.7410 | 6.9129 |
| (0.375, 0.5, −0.333) | 1.6273 | 1.7237 | 1.8763 | 6.4510 | 6.8507 | 6.9955 |
| (0.25, −0.167, 0.5) | 1.5898 | 1.7072 | 1.8756 | 6.6569 | 6.8267 | 6.9671 |
| (0.375, 0.5, 0.333) | 1.6144 | 1.7408 | 1.8753 | 6.4153 | 6.8770 | 6.9426 |
| (0.25, 0.333, 0.333) | 1.6061 | 1.6946 | 1.8729 | 6.5642 | 6.9534 | 7.0517 |
| (0.25, −0.167, −0.333) | 1.5927 | 1.7150 | 1.8723 | 6.6581 | 6.8229 | 6.9394 |
| (0.375, 0.333, 0.5) | 1.6159 | 1.7599 | 1.8705 | 6.3848 | 6.8117 | 6.9465 |
| (0.125, 0, 0.5) | 1.5729 | 1.6880 | 1.8703 | 6.7695 | 6.9488 | 7.0183 |
| (0.25, 0, −0.333) | 1.5932 | 1.7372 | 1.8702 | 6.5952 | 6.7912 | 6.9211 |
| (0.25, 0.333, 0) | 1.5993 | 1.6889 | 1.8701 | 6.5915 | 6.9394 | 7.1420 |
| (0.375, 0.333, −0.333) | 1.6187 | 1.7545 | 1.8690 | 6.3972 | 6.8137 | 6.9825 |
| (0.25, −0.167, 0.333) | 1.5881 | 1.7168 | 1.8689 | 6.6362 | 6.8387 | 6.9922 |
| (0.25, 0.5, 0) | 1.6038 | 1.6792 | 1.8677 | 6.6103 | 6.9645 | 7.1397 |
| (0.125, 0.167, 0.333) | 1.5817 | 1.6782 | 1.8668 | 6.7966 | 6.9562 | 7.0906 |
| (0.375, 0.5, 0.5) | 1.6218 | 1.7439 | 1.8649 | 6.4385 | 6.8440 | 7.0124 |
| (0.125, 0, 0.333) | 1.5726 | 1.6935 | 1.8646 | 6.7639 | 6.9529 | 7.0888 |
| (0.25, 0.167, 0) | 1.5895 | 1.7261 | 1.8643 | 6.5664 | 6.8551 | 7.0501 |
| (0.25, 0.5, 0.167) | 1.6035 | 1.6917 | 1.8643 | 6.5854 | 6.9907 | 7.1056 |
| (0.25, −0.333, −0.167) | 1.5990 | 1.6992 | 1.8621 | 6.6524 | 6.9081 | 7.0582 |

BoltzTraP2 returned 1.9259 eV for the valence band's top and 6.2634 eV for the conduction band's bottom. Their difference is a gap of 4.337 eV, against 4.305 eV in the run that relaxed the cell, which had rVV10 and other settings. A semilocal gap is too narrow, and a hybrid functional widens it by mixing in exact exchange. In separate runs in our DFT code, the dielectric-dependent hybrid of r²SCAN made this state's gap 2.577 eV wider than r²SCAN did, so for transport the two sides were moved that much further apart. That matters only for carriers that heat excites across it, and leaves the masses as they are.

A series can swing between its points, so 32 further k-points beside the edges were calculated and kept out of the fit:

| k | V1 calculated | V1 fitted | C1 calculated | C1 fitted |
| --- | --- | --- | --- | --- |
| (0.379, 0.155, 0.171) | 1.9177 | 1.9178 | 6.3437 | 6.3437 |
| (0.355, 0.158, 0.194) | 1.9142 | 1.9142 | 6.3718 | 6.3714 |
| (0.363, 0.199, 0.088) | 1.9122 | 1.9122 | 6.3701 | 6.3696 |
| (0.324, 0.226, 0.146) | 1.9055 | 1.9055 | 6.4260 | 6.4237 |
| (−0.496, −0.012, 0.005) | 1.9258 | 1.9259 | 6.2683 | 6.2684 |
| (0.48, −0.009, 0.027) | 1.9254 | 1.9254 | 6.2704 | 6.2705 |
| (0.488, 0.032, −0.079) | 1.9238 | 1.9237 | 6.2691 | 6.2691 |
| (0.449, 0.059, −0.021) | 1.9217 | 1.9217 | 6.2808 | 6.2808 |
| (−0.496, −0.012, 0.171) | 1.9205 | 1.9205 | 6.2674 | 6.2674 |
| (0.48, −0.009, 0.194) | 1.9217 | 1.9217 | 6.2700 | 6.2701 |
| (0.488, 0.032, 0.088) | 1.9252 | 1.9251 | 6.2696 | 6.2696 |
| (0.449, 0.059, 0.146) | 1.9245 | 1.9245 | 6.2818 | 6.2818 |
| (−0.496, −0.012, 0.338) | 1.9109 | 1.9109 | 6.2650 | 6.2650 |
| (0.48, −0.009, 0.361) | 1.9126 | 1.9126 | 6.2676 | 6.2677 |
| (0.488, 0.032, 0.254) | 1.9177 | 1.9177 | 6.2678 | 6.2678 |
| (0.449, 0.059, 0.312) | 1.9173 | 1.9173 | 6.2789 | 6.2789 |
| (−0.496, −0.012, −0.495) | 1.9071 | 1.9071 | 6.2633 | 6.2633 |
| (0.48, −0.009, −0.472) | 1.9067 | 1.9067 | 6.2660 | 6.2661 |
| (0.488, 0.032, 0.421) | 1.9089 | 1.9089 | 6.2647 | 6.2647 |
| (0.449, 0.059, 0.479) | 1.9060 | 1.9059 | 6.2762 | 6.2762 |
| (−0.496, 0.155, 0.005) | 1.9219 | 1.9218 | 6.2933 | 6.2933 |
| (0.48, 0.158, 0.027) | 1.9232 | 1.9232 | 6.2921 | 6.2923 |
| (0.488, 0.199, −0.079) | 1.9192 | 1.9192 | 6.3047 | 6.3049 |
| (0.449, 0.226, −0.021) | 1.9194 | 1.9194 | 6.3169 | 6.3177 |
| (−0.496, 0.155, 0.171) | 1.9169 | 1.9168 | 6.2907 | 6.2907 |
| (0.48, 0.158, 0.194) | 1.9185 | 1.9184 | 6.2877 | 6.2876 |
| (0.488, 0.199, 0.088) | 1.9202 | 1.9202 | 6.3021 | 6.3021 |
| (0.449, 0.226, 0.146) | 1.9193 | 1.9193 | 6.3095 | 6.3094 |
| (−0.496, 0.155, 0.338) | 1.9083 | 1.9083 | 6.2870 | 6.2870 |
| (0.48, 0.158, 0.361) | 1.9083 | 1.9083 | 6.2827 | 6.2826 |
| (0.488, 0.199, 0.254) | 1.9124 | 1.9124 | 6.2960 | 6.2959 |
| (0.449, 0.226, 0.312) | 1.9085 | 1.9086 | 6.3016 | 6.3015 |

Over all the bands, weighted by how near each level is to its edge, the root mean square miss is 0.2 meV. The series doesn't overshoot the calculated edges.

### Valleys and band edges

A valley is a minimum of a band's distance from the gap. Minima with a barrier of under 15 meV between them count as one valley, which is placed at a point of symmetry if it holds one, and its depth is that of its lowest point. These lie within 0.3 eV of their edge. Copies are those that symmetry makes, less any that are joined in that way, and more copies or bands hold more carriers at the same energy.

| Carriers | k | Depth (eV) | Copies | Bands |
| --- | --- | --- | --- | --- |
| holes | (0.5, 0, 0) | 0.000 | 1 | 1 |
| holes | (0.5, 0, 0.5) | 0.144 | 1 | 1 |
| holes | (0.5, 0.5, 0.5) | 0.286 | 1 | 1 |
| electrons | (0.5, 0, 0.5) | 0.000 | 1 | 1 |

The highest valence band is 0.13 eV wide among the calculated points, and the lowest conduction band 0.70 eV.

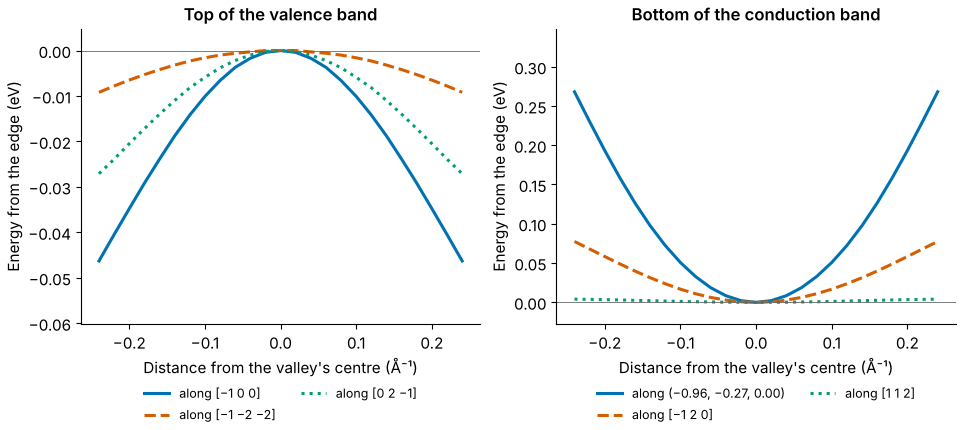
The interpolated bands of K6CaPbSe4O12F2 (F2) near each edge, in r²SCAN, along the three principal axes of that side's conductivity. Thick lines are the band at the edge, and thin ones any of the next three that come into view. The two panels have their own scales.

The band at the holes' edge, in eV from that edge, through k = (0.5, 0, 0):

| Distance (Å⁻¹) | Along [−1 0 0] | Along [−1 −2 −2] | Along [0 2 −1] |
| --- | --- | --- | --- |
| −0.24 | −0.0463 | −0.0092 | −0.0271 |
| −0.22 | −0.0405 | −0.0078 | −0.0239 |
| −0.20 | −0.0348 | −0.0065 | −0.0205 |
| −0.18 | −0.0292 | −0.0053 | −0.0172 |
| −0.16 | −0.0239 | −0.0042 | −0.0140 |
| −0.14 | −0.0188 | −0.0032 | −0.0110 |
| −0.12 | −0.0142 | −0.0023 | −0.0082 |
| −0.10 | −0.0101 | −0.0016 | −0.0059 |
| −0.08 | −0.0066 | −0.0010 | −0.0038 |
| −0.06 | −0.0037 | −0.0006 | −0.0022 |
| −0.04 | −0.0017 | −0.0003 | −0.0010 |
| −0.02 | −0.0004 | 0.0000 | −0.0002 |
| 0.00 | 0.0000 | 0.0000 | 0.0000 |
| 0.02 | −0.0004 | 0.0000 | −0.0002 |
| 0.04 | −0.0017 | −0.0003 | −0.0010 |
| 0.06 | −0.0037 | −0.0006 | −0.0022 |
| 0.08 | −0.0066 | −0.0010 | −0.0038 |
| 0.10 | −0.0101 | −0.0016 | −0.0059 |
| 0.12 | −0.0142 | −0.0023 | −0.0082 |
| 0.14 | −0.0188 | −0.0032 | −0.0110 |
| 0.16 | −0.0239 | −0.0042 | −0.0140 |
| 0.18 | −0.0292 | −0.0053 | −0.0172 |
| 0.20 | −0.0348 | −0.0065 | −0.0205 |
| 0.22 | −0.0405 | −0.0078 | −0.0239 |
| 0.24 | −0.0463 | −0.0092 | −0.0271 |

Its rise is its mean move away from the gap at ±0.04 Å⁻¹, and a parabola has m/mₑ = 3.81 eV Å² × k² over that rise. These masses are the fitted series' at this one point, and the next section's average over all the warm carriers.

| Along | Rise (meV) | Mass (mₑ) |
| --- | --- | --- |
| [−1 0 0] | 1.70 | 3.6 |
| [−1 −2 −2] | 0.30 | 20 |
| [0 2 −1] | 1.00 | 6.1 |

The band at the electrons' edge, in eV from that edge, through k = (0.5, 0, 0.5):

| Distance (Å⁻¹) | Along (−0.96, −0.27, 0.00) | Along [−1 2 0] | Along [1 1 2] |
| --- | --- | --- | --- |
| −0.24 | 0.2681 | 0.0774 | 0.0039 |
| −0.22 | 0.2301 | 0.0678 | 0.0036 |
| −0.20 | 0.1933 | 0.0582 | 0.0033 |
| −0.18 | 0.1585 | 0.0488 | 0.0029 |
| −0.16 | 0.1264 | 0.0397 | 0.0024 |
| −0.14 | 0.0975 | 0.0312 | 0.0020 |
| −0.12 | 0.0722 | 0.0235 | 0.0015 |
| −0.10 | 0.0506 | 0.0166 | 0.0010 |
| −0.08 | 0.0327 | 0.0108 | 0.0006 |
| −0.06 | 0.0185 | 0.0061 | 0.0003 |
| −0.04 | 0.0083 | 0.0027 | 0.0000 |
| −0.02 | 0.0020 | 0.0005 | −0.0001 |
| 0.00 | −0.0002 | −0.0002 | −0.0002 |
| 0.02 | 0.0020 | 0.0005 | −0.0001 |
| 0.04 | 0.0083 | 0.0027 | 0.0000 |
| 0.06 | 0.0185 | 0.0061 | 0.0003 |
| 0.08 | 0.0327 | 0.0108 | 0.0006 |
| 0.10 | 0.0506 | 0.0166 | 0.0010 |
| 0.12 | 0.0722 | 0.0235 | 0.0015 |
| 0.14 | 0.0975 | 0.0312 | 0.0020 |
| 0.16 | 0.1264 | 0.0397 | 0.0024 |
| 0.18 | 0.1585 | 0.0488 | 0.0029 |
| 0.20 | 0.1933 | 0.0582 | 0.0033 |
| 0.22 | 0.2301 | 0.0678 | 0.0036 |
| 0.24 | 0.2681 | 0.0774 | 0.0039 |

Its rises and masses are found in the same way.

| Along | Rise (meV) | Mass (mₑ) |
| --- | --- | --- |
| (−0.96, −0.27, 0.00) | 8.50 | 0.72 |
| [−1 2 0] | 2.90 | 2.1 |
| [1 1 2] | 0.20 | flat |

### Effective masses

The mass that counts for conduction averages over every valley and band that the carriers occupy. With one time τ between collisions, σ = ne²τ/m, so the calculated σ/τ and n give the tensor 1/m without any knowledge of τ.

For holes at 300 K, BoltzTraP2 returned these densities and conductivities, with σ/τ in 10¹⁶ S/(m s):

| Fermi level into the band (eV) | Holes per cm³ | xx | xy | xz | yy | yz | zz |
| --- | --- | --- | --- | --- | --- | --- | --- |
| −0.290 | 1.11×10¹⁶ | 0.0038 | −0.0001 | 0.0002 | 0.0011 | 0.0000 | 0.0012 |
| −0.270 | 2.41×10¹⁶ | 0.0083 | −0.0002 | 0.0005 | 0.0024 | 0.0001 | 0.0026 |
| −0.250 | 5.22×10¹⁶ | 0.0180 | −0.0005 | 0.0011 | 0.0052 | 0.0002 | 0.0057 |
| −0.230 | 1.13×10¹⁷ | 0.0390 | −0.0011 | 0.0024 | 0.0112 | 0.0004 | 0.0124 |
| −0.210 | 2.45×10¹⁷ | 0.0845 | −0.0023 | 0.0052 | 0.0243 | 0.0009 | 0.0270 |
| −0.190 | 5.31×10¹⁷ | 0.1831 | −0.0050 | 0.0114 | 0.0527 | 0.0021 | 0.0585 |
| −0.170 | 1.15×10¹⁸ | 0.3968 | −0.0109 | 0.0246 | 0.1142 | 0.0045 | 0.1267 |
| −0.150 | 2.49×10¹⁸ | 0.8593 | −0.0236 | 0.0532 | 0.2474 | 0.0097 | 0.2743 |
| −0.130 | 5.40×10¹⁸ | 1.8589 | −0.0512 | 0.1149 | 0.5351 | 0.0212 | 0.5935 |
| −0.110 | 1.17×10¹⁹ | 4.0120 | −0.1109 | 0.2471 | 1.1546 | 0.0466 | 1.2813 |
| −0.090 | 2.51×10¹⁹ | 8.6163 | −0.2402 | 0.5266 | 2.4784 | 0.1042 | 2.7529 |
| −0.070 | 5.37×10¹⁹ | 18.3116 | −0.5190 | 1.1010 | 5.2612 | 0.2396 | 5.8560 |

Between those rows, the 1.0×10¹⁷ holes per cm³ of a net doping of 10¹⁷ have this σ/τ, in the same unit:

```
    0.034458    -0.000946     0.002136
   -0.000946     0.009921     0.000386
    0.002136     0.000386     0.011000
```

Dividing by ne²/mₑ = 0.2818, also in that unit, gives 1/m in 1/mₑ:

```
    0.12228    -0.00336     0.00758
   -0.00336     0.03521     0.00137
    0.00758     0.00137     0.03904
```

Its principal masses are 8.1 along [1 0 0], 26 along [1 2 2] and 29 along [0 2 −1]. The conductivity mass of grains side by side is their harmonic mean, 15.3 mₑ. The Fermi level lies 0.233 eV from the edge, inside the gap, where one parabolic band of free electrons would hold 3.03×10¹⁵ per cm³. The density-of-states mass is therefore (1.00×10¹⁷/3.03×10¹⁵)^(2/3) = 10.3 mₑ.

With four different tenths of the k-points left out of the fit, though never the two at the edges, the conductivity mass is 15.27, 15.26, 15.26 and 15.27. Its largest change, 0.0073 mₑ, is taken as the error from the sampling.

For electrons at 300 K, BoltzTraP2 returned these densities and conductivities, with σ/τ in 10¹⁶ S/(m s):

| Fermi level into the band (eV) | Electrons per cm³ | xx | xy | xz | yy | yz | zz |
| --- | --- | --- | --- | --- | --- | --- | --- |
| −0.250 | 1.03×10¹⁶ | 0.0311 | 0.0056 | 0.0000 | 0.0127 | 0.0000 | 0.0001 |
| −0.230 | 2.23×10¹⁶ | 0.0675 | 0.0121 | 0.0000 | 0.0276 | 0.0000 | 0.0003 |
| −0.210 | 4.83×10¹⁶ | 0.1464 | 0.0263 | 0.0000 | 0.0597 | 0.0001 | 0.0006 |
| −0.190 | 1.05×10¹⁷ | 0.3174 | 0.0570 | 0.0000 | 0.1295 | 0.0002 | 0.0013 |
| −0.170 | 2.27×10¹⁷ | 0.6879 | 0.1236 | 0.0000 | 0.2806 | 0.0004 | 0.0028 |
| −0.150 | 4.92×10¹⁷ | 1.4902 | 0.2676 | 0.0000 | 0.6076 | 0.0009 | 0.0060 |
| −0.130 | 1.06×10¹⁸ | 3.2253 | 0.5790 | 0.0000 | 1.3146 | 0.0020 | 0.0130 |
| −0.110 | 2.30×10¹⁸ | 6.9681 | 1.2499 | −0.0001 | 2.8378 | 0.0043 | 0.0281 |
| −0.090 | 4.95×10¹⁸ | 14.9965 | 2.6850 | −0.0003 | 6.0974 | 0.0093 | 0.0606 |
| −0.070 | 1.06×10¹⁹ | 32.0160 | 5.7100 | −0.0007 | 12.9716 | 0.0200 | 0.1296 |
| −0.050 | 2.22×10¹⁹ | 67.2357 | 11.8940 | −0.0022 | 27.0403 | 0.0431 | 0.2730 |
| −0.030 | 4.53×10¹⁹ | 136.8130 | 23.8062 | −0.0067 | 54.1953 | 0.0913 | 0.5601 |
| −0.010 | 8.75×10¹⁹ | 263.6880 | 44.4604 | −0.0182 | 101.4280 | 0.1871 | 1.1003 |

Between those rows, the 1.0×10¹⁷ electrons per cm³ of a net doping of 10¹⁷ have this σ/τ, in the same unit:

```
    0.3029     0.0544     0.0000
    0.0544     0.1236     0.0002
    0.0000     0.0002     0.0012
```

Dividing by ne²/mₑ = 0.2818, also in that unit, gives 1/m in 1/mₑ:

```
    1.075     0.193     0.000
    0.193     0.438     0.001
    0.000     0.001     0.004
```

Its principal masses are 0.89 along (0.96, 0.27, 0.00), 2.6 along [−1 2 0] and over 30 along [1 1 2]. The conductivity mass of grains side by side is their harmonic mean, 1.98 mₑ. The Fermi level lies 0.191 eV from the edge, inside the gap, where one parabolic band of free electrons would hold 1.54×10¹⁶ per cm³. The density-of-states mass is therefore (1.00×10¹⁷/1.54×10¹⁶)^(2/3) = 3.48 mₑ.

With four different tenths of the k-points left out of the fit, though never the two at the edges, the conductivity mass is 1.976, 1.975, 1.977 and 1.975. Its largest change, 0.0014 mₑ, is taken as the error from the sampling. BoltzTraP2's four fits and sums, for both carriers, took 16 s on 4 CPUs (AMD EPYC).

Hotter carriers reach further from the edge, where a band is no longer a parabola and other valleys begin:

| Carriers | T (K) | Lightest | Middle | Heaviest | Conductivity mass | Density-of-states mass |
| --- | --- | --- | --- | --- | --- | --- |
| holes | 300 | 8.12 | 25.6 | 29.1 | 15.3 | 10.3 |
| holes | 600 | 14.2 | over 30 | over 30 | 24.8 | 8.49 |
| holes | 900 | 21.7 | over 30 | over 30 | over 30 | 7.44 |
| electrons | 300 | 0.886 | 2.60 | over 30 | 1.98 | 3.48 |
| electrons | 600 | 0.954 | 3.94 | over 30 | 2.29 | 3.00 |
| electrons | 900 | 1.01 | 5.48 | over 30 | 2.55 | 2.68 |

### The undoped crystal

A band holds carriers as N = 2(m kT/2πħ²)^(3/2) levels at its edge would, with m the density-of-states mass above. Heat then excites nᵢ = √(N_c N_v) exp(−E_g/2kT) of each kind. The gap is 4.337 + 2.577 = 6.914 eV, with the correction from the dielectric-dependent hybrid of r²SCAN, and is kept at its value for atoms at rest.

| T (K) | N_c (per cm³) | N_v (per cm³) | E_g/2kT | nᵢ (per cm³) | Fermi level above the valence top (eV) |
| --- | --- | --- | --- | --- | --- |
| 300 | 1.63×10²⁰ | 8.27×10²⁰ | 133.73 | 3.06×10⁻³⁸ | 3.478 |
| 600 | 3.69×10²⁰ | 1.76×10²¹ | 66.87 | 7.35×10⁻⁹ | 3.498 |
| 900 | 5.74×10²⁰ | 2.65×10²¹ | 44.58 | 53.8 | 3.517 |

### The Hall effect

With one kind of carrier alone, a Hall measurement gives n/r in place of the carriers' density n. With one time between collisions, the factor r is 1 for a single parabolic band, and departs from it where bands are warped or where light and heavy carriers conduct together. The sums were taken on a mesh of 99×63×63. For each carrier, S is the sum of v²(−∂f/∂E) along an axis, in 1/mₑ, and A is that of the slopes times the band's curvature in the plane of two axes, in 1/mₑ². For a field along axis 3, r₃ = A₁₂/(S₁S₂), and likewise for the others. None is given where the carriers would have to move along an axis with a mass over 3, since they would hop. A time that changes with energy would raise r. The fit and these sums took 8 s on 16 CPUs (Intel Xeon).

For electrons, axes 1, 2 and 3 lie along (−0.96, −0.27, 0.00), [−1 2 0] and [1 1 2].

| T (K) | Per cm³ | S₁ | S₂ | S₃ | A₂₃ | A₁₃ | A₁₂ | r₃ |
| --- | --- | --- | --- | --- | --- | --- | --- | --- |
| 300 | 10¹⁷ | 1.129 | 0.3845 | 0.004340 | −7.478×10⁻⁴ | 0.003574 | 0.4329 | 1.00 |
| 300 | 10¹⁹ | 1.128 | 0.3824 | 0.004347 | −7.752×10⁻⁴ | 0.003529 | 0.4301 | 1.00 |
| 300 | 10²⁰ | 1.113 | 0.3627 | 0.004486 | −0.001007 | 0.003182 | 0.4033 | 1.00 |
| 600 | 10¹⁷ | 1.037 | 0.2655 | 0.005505 | −0.001551 | 0.002228 | 0.2711 | 1.02 |
| 600 | 10¹⁹ | 1.036 | 0.2641 | 0.005518 | −0.001561 | 0.002212 | 0.2691 | 1.02 |
| 600 | 10²⁰ | 1.026 | 0.2513 | 0.005645 | −0.001642 | 0.002073 | 0.2517 | 1.02 |
| 900 | 10¹⁷ | 0.9662 | 0.2065 | 0.006031 | −0.001737 | 0.001645 | 0.1847 | 1.02 |
| 900 | 10¹⁹ | 0.9653 | 0.2056 | 0.006039 | −0.001741 | 0.001636 | 0.1835 | 1.02 |
| 900 | 10²⁰ | 0.9572 | 0.1979 | 0.006107 | −0.001771 | 0.001558 | 0.1724 | 1.02 |

### Limits

A mass's error bar is its largest change when a tenth of the k-points is left out of the fit. That covers the sampling alone, and not the functional or the model. Along [1 1 2] the electrons' mass is over 3, so their motion that way would be by hopping, and band transport's values along it aren't to be believed. Spin–orbit coupling is left out of F2-1, though heavy elements make up much of a band edge in the run that relaxed the cell, so that side's mass is uncertain. No Boltzmann mobility is given for holes. The holes' conductivity mass is over 3 electron masses, so they would go only about an atomic spacing between collisions, and band transport doesn't describe them. No Boltzmann mobility is given for electrons. It would need the static permittivity and the elastic constants of this cell from DFT. Whether the crystal can be doped is a question for its defects.
